# Simulated properties of Hg3Bi5Cl28, polymorph S370 (part 1 of 3)

The nominal charges in Hg3Bi5Cl28 are Hg +1, Bi +5 and Cl -1. A structure search gave the polymorphs and their orderings their names. “The learned potential” is the interatomic potential of that search. PET-MAD and PET-OMat are open learned potentials, and are named wherever they're used. Our DFT code, like VASP, is a plane-wave DFT code. These logs supplement a report on the compound, whose other calculations supply the inputs that aren't derived here.

S370, an ordered state, as relaxed in r²SCAN+rVV10 with no U, in fractional coordinates:
P1; a 10.412, b 10.430, c 10.541, α 66.0, β 75.0, γ 79.1
Hg 0.309 0.320 0.003
Hg 0.971 0.465 0.183
Hg 0.156 0.543 0.683
Bi 0.544 0.057 0.273
Bi 0.192 0.232 0.479
Bi 0.717 0.730 0.964
Bi 0.793 0.798 0.535
Bi 0.361 0.954 0.846
Cl 0.164 0.988 0.684
Cl 0.531 0.317 0.018
Cl 0.315 0.240 0.730
Cl 0.487 0.230 0.400
Cl 0.268 0.085 0.308
Cl 0.822 0.045 0.978
Cl 0.889 0.220 0.817
Cl 0.959 0.229 0.444
Cl 0.294 0.603 0.787
Cl 0.036 0.458 0.578
Cl 0.198 0.470 0.211
Cl 0.083 0.309 0.009
Cl 0.564 0.373 0.629
Cl 0.718 0.493 0.523
Cl 0.737 0.468 0.174
Cl 0.027 0.826 0.533
Cl 0.693 0.798 0.215
Cl 0.974 0.713 0.944
Cl 0.782 0.580 0.803
Cl 0.297 0.735 0.281
Cl 0.395 0.577 0.421
Cl 0.463 0.680 0.967
Cl 0.791 0.051 0.318
Cl 0.500 0.000 0.994
Cl 0.708 0.950 0.697
Cl 0.501 0.856 0.522
Cl 0.916 0.701 0.306
Cl 0.166 0.929 0.042
Hg has 2 or 5 Cl at 2.31–2.83 Å (uncounted ones from 2.91); Bi has 5 or 6 Cl at 2.46–2.99 Å (uncounted ones from 3.01); Cl–Cl contacts of 2.01–2.02 Å.
By those neighbours, the Hg polyhedra share corners with one another and form isolated groups; the Bi polyhedra share corners and edges with one another and form isolated groups. All the bonds between cations and anions together form isolated groups and chains.

A calculation below may use another cell or other axes, or relax the structure again.

## Elastic constants of Hg3Bi5Cl28, polymorph S370

The elastic tensor says how hard the crystal is to deform in each way, and so whether it is mechanically stable, how stiff a polycrystal or a film of it would be, and how fast sound travels in it. It is found here by straining the cell a little, relaxing the atoms and reading the stress.

### The set-up

The calculations are in VASP, with the projector augmented-wave method, plane waves up to 600 eV and r²SCAN+rVV10. The cell has 36 atoms, and its k-mesh is 2×2×2, centred on Γ. There is no spin–orbit coupling. Every distorted cell keeps that mesh and the same Fourier grids, of which the finer is 150×150×160, so that the errors of the grids cancel between cells. VASP calculates one fixed geometry at a time, which is called a point, and a quasi-Newton optimiser outside it moves the atoms between points, with a first guess at the curvatures that it corrects as it goes. The spins are in the lowest collinear order that fits this cell. A larger cell may hold a lower one. The cell's moment is 1.00 μB, and the moments within the atoms' spheres are 0.00, 0.00, 0.00, 0.00, 0.00, 0.00, 0.00, 0.00, 0.00, -0.01, 0.00, 0.00, 0.00, 0.00, 0.00, 0.00, -0.27, 0.00, 0.00, 0.00, 0.00, 0.00, 0.00, -0.02, 0.00, 0.00, -0.33, 0.00 μB on Cl.

These settings move the minimum a little, so the cell was relaxed again, from where an earlier relaxation had ended, and then the atoms alone. The points' volumes were 1005.55, 1025.79, 1003.71, 1005.67, 1005.04, 1005.04, 1005.04, 1005.04, 1005.04, 1005.04, 1005.04, 1005.04, 1005.04, 1005.04, 1005.04 and 1005.04 Å³. The second is a deliberate change, which tests the stress against the energy. A soft crystal's stress depends strongly on where its atoms sit, so the limit on forces is 3 meV/Å, or 6 after eight points. VASP's input for the last of these points was:

```
ENCUT = 600
PREC = Normal
LASPH = True
GGA_COMPAT = False
LMAXMIX = 6
LREAL = False
ISIF = 2
ALGO = Normal
EDIFF = 1.8e-06
NELM = 55
NELMIN = 14
NBANDS = 204
ISMEAR = 0
SIGMA = 0.03
NGXF = 150
NGYF = 150
NGZF = 160
NGX = 72
NGY = 72
NGZ = 72
AMIX = 0.2
AMIX_MAG = 0.6
BMIX_MAG = 0.3
AMIN = 0.03
ISPIN = 2
MAGMOM = 0.0 0.0 0.0 0.0 0.0 0.0 0.0 0.0 0.0 0.0 0.0 0.0 0.0 0.0 0.0 0.0 -0.237 0.0 0.0 0.0 0.0 0.0 0.0 0.0 0.0 0.0 -0.283 0.0 0.0 0.0 0.0 0.0 0.0 0.0 0.0 0.0
METAGGA = R2SCAN
LUSE_VDW = True
IVDW_NL = 2
BPARAM = 11.95
CPARAM = 0.0093
```

At the first point the electrons settled in these cycles, whose columns are the step, the energy in eV, its change, the change of the band energy, the number of evaluations, and the residuals of the orbitals and of the density:

```
DAV:   1     0.553870587675E+04    0.55387E+04   -0.16794E+05  7232   0.214E+03
DAV:   2     0.796329782147E+03   -0.47424E+04   -0.45637E+04  6552   0.686E+02
DAV:   3    -0.494111588883E+03   -0.12904E+04   -0.12133E+04  9976   0.374E+02
DAV:   4    -0.716454894802E+03   -0.22234E+03   -0.21488E+03 11488   0.174E+02
DAV:   5    -0.731333647469E+03   -0.14879E+02   -0.14462E+02 11816   0.589E+01
DAV:   6    -0.731897501521E+03   -0.56385E+00   -0.55833E+00 11304   0.101E+01    0.485E+01
DAV:   7    -0.629792581644E+03    0.10210E+03   -0.22038E+01  9728   0.395E+01    0.373E+01
DAV:   8    -0.627021781667E+03    0.27708E+01   -0.16504E+01 11432   0.172E+01    0.200E+01
DAV:   9    -0.628387829805E+03   -0.13660E+01   -0.57350E+00 10368   0.678E+00    0.107E+01
DAV:  10    -0.627441657113E+03    0.94617E+00   -0.16306E+00 10720   0.756E+00    0.306E+00
DAV:  11    -0.627335510786E+03    0.10615E+00   -0.10509E+00 10984   0.298E+00    0.101E+00
DAV:  12    -0.627340243973E+03   -0.47332E-02   -0.66002E-02  9736   0.105E+00    0.782E-01
DAV:  13    -0.627341702033E+03   -0.14581E-02   -0.10102E-02 10616   0.350E-01    0.550E-01
DAV:  14    -0.627343032666E+03   -0.13306E-02   -0.64149E-03 10080   0.483E-01    0.140E-01
DAV:  15    -0.627343178358E+03   -0.14569E-03   -0.13737E-03  9200   0.117E-01    0.116E-01
DAV:  16    -0.627343190576E+03   -0.12219E-04   -0.18720E-04 10232   0.504E-02    0.969E-02
DAV:  17    -0.627343215139E+03   -0.24562E-04   -0.70796E-05 10048   0.419E-02    0.572E-02
DAV:  18    -0.627343235832E+03   -0.20693E-04   -0.11598E-04  7648   0.397E-02    0.181E-02
DAV:  19    -0.627343248378E+03   -0.12546E-04   -0.42353E-05  9000   0.205E-02    0.169E-02
DAV:  20    -0.627343246718E+03    0.16601E-05   -0.20262E-06  4096   0.763E-03
```

For each point the next listing has VASP's last cycle, its energy in eV and its stress, and then the largest force. The stress is in kbar, in the order xx, yy, zz, xy, yz, zx, and is positive in compression. Below, stresses are multiplied by −0.1, to be in GPa and positive in tension, and are put in the order xx, yy, zz, yz, xz, xy.

```
point 1
DAV:  20    -0.627343246718E+03    0.16601E-05   -0.20262E-06  4096   0.763E-03
   1 F= -.62734325E+03 E0= -.62734325E+03  d E =-.956439-112  mag=    -0.9999
  in kB      -0.78135    -0.85051    -0.82460     0.02147     0.03430    -0.06200
  largest force 18.9 meV/Å
point 2
DAV:  15    -0.627325226289E+03   -0.14880E-06   -0.28781E-06  3992   0.102E-02
   1 F= -.62732523E+03 E0= -.62732523E+03  d E =-.126499-102  mag=    -1.0000
  in kB      -2.85068    -3.18019    -3.13632     0.01143    -0.10208    -0.04072
  largest force 69.9 meV/Å
point 3
DAV:  14    -0.627343648765E+03    0.10594E-05   -0.24373E-06  4048   0.971E-03
   1 F= -.62734365E+03 E0= -.62734365E+03  d E =-.400495-111  mag=    -1.0000
  in kB      -0.24088    -0.36233    -0.34412    -0.01284    -0.04816     0.01863
  largest force 17.4 meV/Å
point 4
DAV:  13    -0.627342377959E+03   -0.70359E-08   -0.21681E-06  4296   0.916E-03
   1 F= -.62734238E+03 E0= -.62734238E+03  d E =-.457647-105  mag=    -1.0000
  in kB      -0.85387    -0.45804    -0.51811     0.07866     0.10524    -0.10210
  largest force 70.8 meV/Å
point 5
DAV:  11    -0.627343852037E+03   -0.23328E-06   -0.11060E-06  3840   0.758E-03
   1 F= -.62734385E+03 E0= -.62734385E+03  d E =-.159518-111  mag=    -1.0000
  in kB      -0.45539    -0.47079    -0.46685    -0.00318     0.01380     0.01068
  largest force 3.7 meV/Å
point 6
DAV:   5    -0.627343855075E+03    0.18190E-08   -0.43848E-07  3624   0.508E-03
   1 F= -.62734386E+03 E0= -.62734386E+03  d E =-.204307-111  mag=    -1.0000
  in kB      -0.50113    -0.50943    -0.50600    -0.00257     0.01170     0.00633
  largest force 4.3 meV/Å
point 7
DAV:   8    -0.627343821610E+03    0.43683E-06   -0.43828E-06  4984   0.117E-02
   1 F= -.62734382E+03 E0= -.62734382E+03  d E =-.103763-110  mag=    -1.0000
  in kB      -0.55825    -0.57878    -0.55621     0.00690     0.01113    -0.00678
  largest force 9.0 meV/Å
point 8
DAV:  15    -0.627304636196E+03   -0.12979E-05   -0.33055E-06  4320   0.104E-02
   1 F= -.62730464E+03 E0= -.62730464E+03  d E =-.112715E-95  mag=    -1.0000
  in kB      -0.01642    -0.68293    -0.32771     0.24825    -0.11961    -0.44115
  largest force 193.9 meV/Å
point 9
DAV:  15    -0.627343594641E+03   -0.13991E-05   -0.44203E-06  4600   0.945E-03
   1 F= -.62734359E+03 E0= -.62734359E+03  d E =-.375552-109  mag=    -1.0000
  in kB      -0.41987    -0.56287    -0.54022     0.00983    -0.00787    -0.01606
  largest force 15.2 meV/Å
point 10
DAV:  14    -0.627343769501E+03   -0.13330E-07   -0.50441E-07  3608   0.590E-03
   1 F= -.62734377E+03 E0= -.62734377E+03  d E =-.244516-110  mag=    -1.0000
  in kB      -0.50186    -0.53967    -0.51891     0.01604     0.00674    -0.01957
  largest force 5.9 meV/Å
point 11
DAV:  14    -0.627343725778E+03   -0.87544E-07   -0.62183E-07  3464   0.505E-03
   1 F= -.62734373E+03 E0= -.62734373E+03  d E =-.783376-110  mag=    -1.0000
  in kB      -0.43868    -0.56894    -0.54505     0.00296    -0.01824    -0.00946
  largest force 14.4 meV/Å
point 12
DAV:  14    -0.627343802183E+03    0.58644E-08   -0.63492E-07  3456   0.562E-03
   1 F= -.62734380E+03 E0= -.62734380E+03  d E =-.597272-110  mag=    -1.0000
  in kB      -0.46278    -0.55326    -0.52732     0.00705    -0.01039    -0.01084
  largest force 8.0 meV/Å
point 13
DAV:  14    -0.627343782719E+03   -0.36940E-07   -0.47374E-07  3552   0.500E-03
   1 F= -.62734378E+03 E0= -.62734378E+03  d E =-.865639-110  mag=    -1.0000
  in kB      -0.44052    -0.55653    -0.53398    -0.00131    -0.01525    -0.01663
  largest force 14.4 meV/Å
point 14
DAV:  14    -0.627343800835E+03    0.54853E-07   -0.22936E-07  3456   0.324E-03
   1 F= -.62734380E+03 E0= -.62734380E+03  d E =-.755642-110  mag=    -1.0000
  in kB      -0.47758    -0.55113    -0.52849     0.00329    -0.00972    -0.01943
  largest force 9.1 meV/Å
point 15
DAV:  14    -0.627343841696E+03   -0.77525E-07   -0.34418E-07  3456   0.540E-03
   1 F= -.62734384E+03 E0= -.62734384E+03  d E =-.127326-110  mag=    -1.0000
  in kB      -0.52087    -0.53893    -0.52434     0.01209     0.00582    -0.01036
  largest force 4.2 meV/Å
point 16
DAV:  14    -0.627343841029E+03    0.55297E-09   -0.42158E-09  3432   0.470E-04
   1 F= -.62734384E+03 E0= -.62734384E+03  d E =-.119866-110  mag=    -1.0000
  in kB      -0.50827    -0.52317    -0.51210     0.01257     0.00510    -0.00877
  largest force 3.6 meV/Å
```

The last point's cell, and its atoms' positions in Å and forces in eV/Å, follow. The atoms are in the order 28 Cl, 3 Hg and 5 Bi.

```
  volume of cell :     1005.04
      direct lattice vectors                 reciprocal lattice vectors
    -1.979254765-10.236911969 -0.000646790     0.000041408 -0.097696231  0.039827588
   -10.414425372 -0.002757649  0.004063214    -0.096017730  0.018563268  0.020109339
    -2.717561135 -3.844260137 -9.427063502    -0.000041388  0.000014704 -0.106071636

 POSITION                                       TOTAL-FORCE (eV/Angst)
 -----------------------------------------------------------------------------------
     -9.59834     -1.33870     -2.97755         0.000128      0.000174     -0.000014
     -8.90595    -10.77508     -9.26103        -0.000500     -0.000652     -0.000147
     -9.36777     -8.81662     -2.53972         0.001870      0.000683      0.000024
     -8.49941    -10.19514     -5.65903         0.000184      0.000058     -0.000358
    -11.31280    -12.02706     -6.52483        -0.000257      0.000250      0.000024
     -3.80009     -9.85968     -0.20583        -0.000503     -0.000492      0.001061
     -3.19302     -8.69065     -1.72177        -0.000300     -0.000251     -0.000109
     -3.46457    -10.02434     -5.25724        -0.000514     -0.000119      0.000294
     -8.72107     -4.88391     -2.01104        -0.000740      0.000143      0.000289
    -12.26252     -7.17805     -3.96372        -0.000444      0.000171     -0.000282
    -11.54156     -8.46480     -7.43665        -0.000136     -0.000165      0.000251
    -13.60858    -10.88135     -9.34174        -0.000178     -0.000031      0.000123
     -6.79458     -7.83950     -3.49612        -0.001200     -0.000474      0.000222
     -5.24161     -7.02307     -4.49491        -0.002062     -0.000635      0.001022
     -6.04858     -8.62159     -7.78888        -0.000029     -0.000304      0.000362
    -11.74330     -3.58678     -4.39579        -0.000552      0.000323     -0.000293
     -5.72914     -5.08316     -7.39508         0.000725     -0.000925      0.001161
     -0.99518     -3.15906     -0.52139        -0.000202     -0.000277      0.000735
     -3.63557     -5.05967     -1.84851         0.000188     -0.000354     -0.000249
     -9.79590     -5.47465     -6.78049         0.000307     -0.000166     -0.000459
     -8.71791     -6.55246     -5.44874         0.000307      0.000073      0.000208
     -6.31826     -3.40945     -0.30753        -0.000029     -0.000156     -0.000279
     -5.90611    -12.34252     -6.42615        -0.000378      0.000322     -0.000143
     -5.22255     -0.03019     -0.06385         0.000617     -0.000282      0.000413
     -3.96089     -1.68040     -2.85546         0.000095     -0.000241     -0.000225
     -6.77686     -3.30587     -4.50174        -0.000089      0.000064      0.000177
     -3.35721     -5.74356     -6.53540        -0.000509     -0.000392     -0.002019
    -11.41830     -4.39671     -9.01898         0.000099     -0.000225      0.000263
    -11.25035    -10.78860     -9.39746         0.000115      0.001413      0.001445
     -3.57839     -8.62013     -7.69989         0.000350      0.003023     -0.001938
    -10.55718     -5.89529     -2.98557         0.001908     -0.000814     -0.000221
     -8.58510    -12.44464     -6.84969        -0.000080      0.000555      0.000259
    -11.34860     -9.86640     -4.91232         0.000413     -0.000784     -0.000217
     -3.58975     -2.90733     -0.33352         0.000190      0.000032     -0.000906
     -3.81967     -3.85685     -4.37518         0.001110      0.000734     -0.000290
     -7.16590     -1.06285     -1.44641         0.000096     -0.000281     -0.000181
 -----------------------------------------------------------------------------------
    total drift:                               -0.007030     -0.001569      0.000195
```

This is the unstrained structure of polymorph S370. Reduced by its symmetry, with the conventional cell in Å and degrees and one atom of each site, it is:

```
P1; a 10.414, b 10.426, c 10.537, α 66.0, β 75.1, γ 79.0
Hg 0.309 0.321 0.003
Hg 0.971 0.465 0.183
Hg 0.156 0.543 0.683
Bi 0.544 0.057 0.273
Bi 0.192 0.232 0.479
Bi 0.716 0.729 0.965
Bi 0.793 0.798 0.536
Bi 0.361 0.954 0.846
Cl 0.163 0.988 0.684
Cl 0.531 0.317 0.017
Cl 0.315 0.240 0.730
Cl 0.487 0.230 0.400
Cl 0.268 0.085 0.308
Cl 0.822 0.045 0.978
Cl 0.889 0.220 0.817
Cl 0.959 0.230 0.442
Cl 0.294 0.603 0.786
Cl 0.036 0.457 0.579
Cl 0.198 0.470 0.211
Cl 0.083 0.310 0.009
Cl 0.563 0.374 0.629
Cl 0.717 0.493 0.523
Cl 0.736 0.468 0.174
Cl 0.027 0.825 0.533
Cl 0.693 0.798 0.215
Cl 0.974 0.712 0.945
Cl 0.782 0.579 0.804
Cl 0.297 0.736 0.280
Cl 0.394 0.577 0.422
Cl 0.463 0.679 0.967
Cl 0.791 0.050 0.318
Cl 0.500 0.000 0.993
Cl 0.708 0.950 0.697
Cl 0.501 0.857 0.522
Cl 0.916 0.699 0.307
Cl 0.167 0.930 0.043
Hg has 2 or 5 Cl at 2.31–2.82 Å; Bi has 5 or 6 Cl at 2.46–3.06 Å; Cl–Cl contacts of 2.01–2.02 Å.
```

Tensors and directions refer to the frame that has x along a and y in the plane of a and b. In it the conventional cell's vectors, in Å, are:

```
a = 10.4144 0.0028 -0.0041
b = 1.9793 10.2369 0.0006
c = 2.7176 3.8443 9.4271
```

### The strained cells

Hooke's law in Voigt's notation is σ = C ε, where the indices 1 to 6 stand for xx, yy, zz, yz, xz and xy, and a shear is the engineering strain, twice the tensor's entry. The symmetry of this cell leaves 21 independent constants. Each strain gives six stresses, and 6 strains fix them all. Each is taken with both signs, and half the difference of the two stresses is used, which cancels the stress at rest and the term of second order. In each run the first point has the atoms carried along by the strain, and the later ones relax them at a fixed cell. The last geometry is calculated again, from its own orbitals, since the stress settles later than the energy. The forces' change between such repeats is their noise, and can take them a little over the limit.

Strain 1 is ε₁ = 1%.

```
point 1
DAV:  20    -0.627311328846E+03    0.17061E-05   -0.21195E-06  4112   0.843E-03
   1 F= -.62731133E+03 E0= -.62731133E+03  d E =-.274112E-16  mag=    -0.9999
  in kB     -10.73907    -3.25669    -3.79448    -0.36049     0.41390    -0.53637
  largest force 223.9 meV/Å
point 2
DAV:  12    -0.627292416937E+03    0.78262E-06   -0.11974E-05  7544   0.196E-02
   1 F= -.62729242E+03 E0= -.62729242E+03  d E =-.146561E-72  mag=    -1.0000
  in kB      -0.32852    -1.78540    -1.72748    -0.24495    -0.16219    -0.03423
  largest force 559.4 meV/Å
point 3
DAV:  14    -0.627332751311E+03    0.22662E-06   -0.13905E-05  7632   0.172E-02
   1 F= -.62733275E+03 E0= -.62733275E+03  d E =-.287676E-80  mag=    -1.0000
  in kB      -2.79808    -1.18256    -1.23337     0.46020     0.06787    -0.57847
  largest force 103.0 meV/Å
point 4
DAV:  11    -0.627337186912E+03   -0.20148E-06   -0.34750E-06  4400   0.933E-03
   1 F= -.62733719E+03 E0= -.62733719E+03  d E =-.248163-125  mag=    -1.0000
  in kB      -2.53754    -1.54673    -1.56201     0.15767     0.17485    -0.44975
  largest force 18.3 meV/Å
point 5
DAV:  14    -0.627337334893E+03    0.15003E-07   -0.69683E-07  3584   0.727E-03
   1 F= -.62733733E+03 E0= -.62733733E+03  d E =-.104601-123  mag=    -1.0000
  in kB      -2.64057    -1.55137    -1.58983     0.16342     0.18001    -0.43658
  largest force 3.1 meV/Å
point 6
DAV:  14    -0.627337348972E+03   -0.54242E-07   -0.44546E-07  3520   0.351E-03
   1 F= -.62733735E+03 E0= -.62733735E+03  d E =-.295491-121  mag=    -1.0000
  in kB      -2.57741    -1.53473    -1.56843     0.17315     0.17976    -0.42036
  largest force 3.0 meV/Å
point 7
DAV:  14    -0.627337270017E+03   -0.10812E-07   -0.18792E-07  3664   0.314E-03
   1 F= -.62733727E+03 E0= -.62733727E+03  d E =-.389275-120  mag=    -1.0000
  in kB      -2.41524    -1.48508    -1.48951     0.18876     0.18186    -0.38426
  largest force 6.2 meV/Å
point 8
DAV:  14    -0.627337358256E+03   -0.32283E-07   -0.24364E-07  3512   0.366E-03
   1 F= -.62733736E+03 E0= -.62733736E+03  d E =-.522826-118  mag=    -1.0000
  in kB      -2.51563    -1.51670    -1.53159     0.17649     0.17637    -0.41236
  largest force 4.3 meV/Å
point 9
DAV:  14    -0.627337347599E+03   -0.55079E-08   -0.30905E-07  3456   0.385E-03
   1 F= -.62733735E+03 E0= -.62733735E+03  d E =-.104853-116  mag=    -1.0000
  in kB      -2.53855    -1.52754    -1.53680     0.17451     0.17325    -0.41531
  largest force 6.6 meV/Å
point 10
DAV:  14    -0.627337354676E+03   -0.31971E-07   -0.23617E-07  3444   0.263E-03
   1 F= -.62733735E+03 E0= -.62733735E+03  d E =-.465863-116  mag=    -1.0000
  in kB      -2.52788    -1.52163    -1.53678     0.17785     0.18230    -0.41449
  largest force 5.5 meV/Å
point 11
DAV:  14    -0.627337354660E+03   -0.26193E-09   -0.15754E-09  3408   0.298E-04
   1 F= -.62733735E+03 E0= -.62733735E+03  d E =-.172326-115  mag=    -1.0000
  in kB      -2.52667    -1.52040    -1.53560     0.17792     0.18229    -0.41430
  largest force 0.8 meV/Å
```

The last point's cell, positions and forces are:

```
  volume of cell :     1015.09
      direct lattice vectors                 reciprocal lattice vectors
    -1.999047300-10.236912000 -0.000646800     0.000040997 -0.097696231  0.039827587
   -10.518569700 -0.002757600  0.004063200    -0.095067059  0.018563268  0.020109339
    -2.744736700 -3.844260100 -9.427063500    -0.000040978  0.000014704 -0.106071636

 POSITION                                       TOTAL-FORCE (eV/Angst)
 -----------------------------------------------------------------------------------
     -9.67051     -1.33154     -2.98216        -0.000140      0.000687      0.000048
     -9.03090    -10.78302     -9.26784         0.000231      0.000035      0.000006
     -9.43847     -8.80872     -2.53376         0.000268      0.000214      0.000367
     -8.59632    -10.17905     -5.67153         0.000168      0.000084      0.000050
    -11.40230    -12.03414     -6.52371        -0.000159      0.000071      0.000096
     -3.85307     -9.85122     -0.19287         0.000042     -0.000207     -0.000214
     -3.22971     -8.68855     -1.70724         0.000198     -0.000093     -0.000227
     -3.46968    -10.03402     -5.25916        -0.000124      0.000181     -0.000093
     -8.84306     -4.87555     -2.01226         0.000270      0.000029     -0.000022
    -12.37806     -7.18315     -3.95959         0.000118     -0.000218      0.000003
    -11.68210     -8.45646     -7.45166         0.000169      0.000178      0.000386
    -13.73361    -10.88616     -9.34009         0.000296     -0.000199      0.000082
     -6.86126     -7.83496     -3.49676        -0.000520     -0.000146      0.000150
     -5.29471     -7.03196     -4.48572        -0.000558     -0.000214      0.000310
     -6.07582     -8.63597     -7.78306        -0.000452     -0.000129     -0.000013
    -11.88212     -3.58502     -4.40353        -0.000187      0.000167      0.000054
     -5.78543     -5.08156     -7.38950        -0.000110     -0.000213     -0.000127
     -1.04057     -3.14099     -0.53670         0.000271     -0.000698     -0.000033
     -3.67009     -5.06509     -1.84736        -0.000412     -0.000149     -0.000326
     -9.89136     -5.48767     -6.77950         0.000037      0.000213     -0.000000
     -8.80170     -6.54639     -5.44114         0.000075     -0.000046      0.000004
     -6.37475     -3.41967     -0.33559        -0.000162      0.000241      0.000453
     -5.98524    -12.32594     -6.41261         0.000010      0.000107     -0.000249
     -5.27582     -0.05162     -0.05489         0.000103      0.000336      0.000316
     -3.98718     -1.68153     -2.84097        -0.000336     -0.000060     -0.000139
     -6.82413     -3.29106     -4.48990        -0.000193     -0.000133     -0.000284
     -3.40881     -5.73720     -6.53496        -0.000115     -0.000075     -0.000170
    -11.51161     -4.41559     -9.02644        -0.000114      0.000236      0.000217
    -11.37480    -10.79402     -9.40248         0.000174     -0.000215      0.000296
     -3.60839     -8.60849     -7.71730         0.000501      0.000243     -0.000366
    -10.67059     -5.90307     -2.98474         0.000548      0.000044     -0.000106
     -8.66717    -12.43575     -6.83924        -0.000091     -0.000031     -0.000075
    -11.46454     -9.87001     -4.92179        -0.000089     -0.000048      0.000184
     -3.63454     -2.91832     -0.32928         0.000219      0.000141     -0.000362
     -3.85291     -3.85014     -4.37423         0.000174     -0.000107     -0.000185
     -7.21956     -1.06256     -1.44968        -0.000108     -0.000229     -0.000032
 -----------------------------------------------------------------------------------
    total drift:                               -0.001819      0.000423     -0.001236
```

Strain 1 reversed is ε₁ = −1%.

```
point 1
DAV:  20    -0.627309219240E+03    0.98856E-06   -0.21454E-06  4056   0.758E-03
   1 F= -.62730922E+03 E0= -.62730922E+03  d E =-.752914E-11  mag=    -0.9999
  in kB      10.67104     2.20528     2.79413     0.43031    -0.39240     0.59510
  largest force 249.8 meV/Å
point 2
DAV:  11    -0.627330348529E+03   -0.27504E-06   -0.17980E-05  8888   0.208E-02
   1 F= -.62733035E+03 E0= -.62733035E+03  d E =-.598024E-57  mag=    -1.0000
  in kB       1.58830     0.77223     0.87841    -0.04989    -0.03687     0.41087
  largest force 140.8 meV/Å
point 3
DAV:  14    -0.627307480790E+03   -0.10506E-05   -0.23255E-06  4368   0.960E-03
   1 F= -.62730748E+03 E0= -.62730748E+03  d E =-.486891-119  mag=    -1.0000
  in kB      -1.18162    -0.35587    -0.65642    -0.77722    -0.27480     0.77931
  largest force 310.1 meV/Å
point 4
DAV:  13    -0.627336394529E+03   -0.82448E-06   -0.16785E-05  8224   0.218E-02
   1 F= -.62733639E+03 E0= -.62733639E+03  d E =-.664711-117  mag=    -1.0000
  in kB       1.80898     0.68154     0.72063    -0.15200    -0.19196     0.47012
  largest force 22.7 meV/Å
point 5
DAV:  14    -0.627336394266E+03   -0.22781E-07   -0.18516E-07  3664   0.315E-03
   1 F= -.62733639E+03 E0= -.62733639E+03  d E =-.232052-116  mag=    -1.0000
  in kB       1.81079     0.61270     0.64509    -0.19817    -0.20827     0.47747
  largest force 11.1 meV/Å
point 6
DAV:  14    -0.627336541644E+03    0.43772E-07   -0.61569E-07  3640   0.612E-03
   1 F= -.62733654E+03 E0= -.62733654E+03  d E =-.471575-115  mag=    -1.0000
  in kB       1.80238     0.64325     0.69045    -0.18401    -0.19105     0.47576
  largest force 9.8 meV/Å
point 7
DAV:  14    -0.627336487598E+03    0.13161E-06   -0.99275E-07  3704   0.873E-03
   1 F= -.62733649E+03 E0= -.62733649E+03  d E =-.380745-114  mag=    -1.0000
  in kB       1.81407     0.70443     0.74585    -0.16170    -0.17000     0.48095
  largest force 7.5 meV/Å
point 8
DAV:  14    -0.627336558813E+03   -0.29002E-07   -0.14577E-07  3456   0.247E-03
   1 F= -.62733656E+03 E0= -.62733656E+03  d E =-.305260-114  mag=    -1.0000
  in kB       1.81864     0.67020     0.71339    -0.17430    -0.18190     0.47498
  largest force 1.8 meV/Å
point 9
DAV:  14    -0.627336541790E+03    0.77292E-07   -0.26001E-07  3456   0.359E-03
   1 F= -.62733654E+03 E0= -.62733654E+03  d E =-.288705-114  mag=    -1.0000
  in kB       1.81095     0.64593     0.69718    -0.18766    -0.19970     0.46684
  largest force 5.3 meV/Å
point 10
DAV:  14    -0.627336562935E+03   -0.39392E-07   -0.33465E-07  3456   0.278E-03
   1 F= -.62733656E+03 E0= -.62733656E+03  d E =-.404817-114  mag=    -1.0000
  in kB       1.81449     0.66164     0.70784    -0.17694    -0.18338     0.47282
  largest force 2.7 meV/Å
point 11
DAV:  14    -0.627336562912E+03   -0.32014E-09   -0.32116E-09  3408   0.279E-04
   1 F= -.62733656E+03 E0= -.62733656E+03  d E =-.437772-114  mag=    -1.0000
  in kB       1.81307     0.66093     0.70708    -0.17702    -0.18344     0.47321
  largest force 2.0 meV/Å
```

The last point's cell, positions and forces are:

```
  volume of cell :      994.99
      direct lattice vectors                 reciprocal lattice vectors
    -1.959462300-10.236912000 -0.000646800     0.000041826 -0.097696231  0.039827587
   -10.310281100 -0.002757600  0.004063200    -0.096987606  0.018563269  0.020109339
    -2.690385500 -3.844260100 -9.427063500    -0.000041806  0.000014704 -0.106071636

 POSITION                                       TOTAL-FORCE (eV/Angst)
 -----------------------------------------------------------------------------------
     -9.52717     -1.34350     -2.97132        -0.000234      0.000216      0.000279
     -8.78724    -10.77134     -9.25542        -0.000191      0.000002     -0.000094
     -9.29222     -8.82306     -2.54125         0.000019      0.000022      0.000007
     -8.40311    -10.20834     -5.64965        -0.000182      0.000378     -0.000041
    -11.22416    -12.02209     -6.52625        -0.000097     -0.000131      0.000051
     -3.74869     -9.86744     -0.21249         0.000077     -0.000175      0.000154
     -3.16158     -8.69360     -1.73206         0.000036     -0.000075      0.000137
     -3.46143    -10.01588     -5.25463        -0.000292      0.000022     -0.000164
     -8.60386     -4.89237     -2.00905         0.000069      0.000121      0.000004
    -12.14853     -7.17733     -3.96777         0.000073      0.000005     -0.000117
    -11.40308     -8.47159     -7.42256         0.000136      0.000104      0.000054
    -13.48949    -10.87443     -9.34201        -0.000002      0.000040     -0.000005
     -6.73358     -7.84495     -3.49229         0.000166      0.000111     -0.000165
     -5.19168     -7.01513     -4.49703         0.000129     -0.000101     -0.000031
     -6.01700     -8.60584     -7.79541        -0.000019      0.000209      0.000163
    -11.60231     -3.59322     -4.39495         0.000046     -0.000138     -0.000139
     -5.67859     -5.08617     -7.39400        -0.000196      0.000277     -0.000236
     -0.94874     -3.16623     -0.50752         0.000115      0.000092     -0.000230
     -3.59244     -5.05278     -1.84919        -0.000112     -0.000026     -0.000064
     -9.69549     -5.46616     -6.78659         0.000056      0.000099     -0.000029
     -8.63200     -6.55777     -5.45482        -0.000009      0.000153     -0.000147
     -6.25988     -3.40270     -0.28864        -0.000158      0.000036      0.000173
     -5.82780    -12.35833     -6.43828         0.000070      0.000039     -0.000056
     -7.12460    -10.25188     -0.07609         0.000177     -0.000170      0.000110
     -3.92633     -1.67834     -2.87039         0.000204      0.000245     -0.000012
     -6.72813     -3.31483     -4.50944        -0.000180      0.000063     -0.000000
     -3.30870     -5.74684     -6.53751         0.000151     -0.000193      0.000379
    -11.31758     -4.38245     -9.01295         0.000100      0.000227      0.000148
    -11.13214    -10.78448     -9.39163         0.000656      0.000382      0.000007
     -3.54756     -8.62097     -7.68547        -0.000661     -0.001894      0.000219
    -10.44358     -5.89353     -2.98761         0.000019      0.000003     -0.000129
     -8.50338    -12.45207     -6.85846        -0.000119     -0.000166      0.000008
    -11.23706     -9.86495     -4.90407        -0.000036      0.000113      0.000023
     -3.54292     -2.89280     -0.33928         0.000001      0.000148      0.000093
     -3.78403     -3.86353     -4.37635         0.000032     -0.000067     -0.000303
     -7.10763     -1.06612     -1.44744         0.000158      0.000027     -0.000048
 -----------------------------------------------------------------------------------
    total drift:                               -0.005246      0.001170      0.001775
```

Strain 2 is ε₂ = 1%.

```
point 1
DAV:  22    -0.627325701850E+03   -0.94617E-06   -0.29453E-06  4208   0.785E-03
   1 F= -.62732570E+03 E0= -.62732570E+03  d E =-.700822-127  mag=    -1.0000
  in kB      -3.21428    -6.16124    -3.92199    -0.00949     0.08526    -0.28682
  largest force 156.5 meV/Å
point 2
DAV:  13    -0.627337165873E+03   -0.11442E-06   -0.13678E-05  8432   0.151E-02
   1 F= -.62733717E+03 E0= -.62733717E+03  d E =-.328799-104  mag=    -1.0000
  in kB      -1.77388    -2.12525    -1.36273     0.30749    -0.18414    -0.05769
  largest force 41.4 meV/Å
point 3
DAV:  11    -0.627327384861E+03   -0.59789E-06   -0.10070E-05  6776   0.130E-02
   1 F= -.62732738E+03 E0= -.62732738E+03  d E =-.723406E-97  mag=    -1.0000
  in kB      -0.47531    -1.59892    -1.06428     0.05447    -0.41496     0.25225
  largest force 210.0 meV/Å
point 4
DAV:  11    -0.627337878895E+03   -0.44484E-06   -0.58330E-06  5648   0.109E-02
   1 F= -.62733788E+03 E0= -.62733788E+03  d E =-.539834E-99  mag=    -1.0000
  in kB      -1.54820    -2.27392    -1.42584     0.23558    -0.18294     0.00619
  largest force 10.8 meV/Å
point 5
DAV:  14    -0.627337746868E+03    0.60370E-06   -0.24188E-06  3968   0.962E-03
   1 F= -.62733775E+03 E0= -.62733775E+03  d E =-.382716E-99  mag=    -1.0000
  in kB      -1.50992    -2.35573    -1.39578     0.20774    -0.19197     0.02656
  largest force 12.6 meV/Å
point 6
DAV:  14    -0.627337897354E+03    0.14746E-06   -0.14176E-06  3656   0.828E-03
   1 F= -.62733790E+03 E0= -.62733790E+03  d E =-.181550E-98  mag=    -1.0000
  in kB      -1.54047    -2.28609    -1.40602     0.22267    -0.17911     0.01833
  largest force 4.1 meV/Å
point 7
DAV:  14    -0.627337914848E+03   -0.30726E-07   -0.31837E-07  3472   0.419E-03
   1 F= -.62733791E+03 E0= -.62733791E+03  d E =-.592070E-98  mag=    -1.0000
  in kB      -1.51342    -2.30213    -1.39432     0.21539    -0.18185     0.02415
  largest force 7.9 meV/Å
point 8
DAV:  14    -0.627337915041E+03    0.20671E-07   -0.11683E-06  3680   0.538E-03
   1 F= -.62733792E+03 E0= -.62733792E+03  d E =-.345431E-98  mag=    -1.0000
  in kB      -1.52074    -2.27143    -1.38393     0.22184    -0.18136     0.02233
  largest force 8.6 meV/Å
point 9
DAV:  14    -0.627337780782E+03   -0.21348E-07   -0.20994E-07  3688   0.321E-03
   1 F= -.62733778E+03 E0= -.62733778E+03  d E =-.184153E-99  mag=    -1.0000
  in kB      -1.54262    -2.17941    -1.36753     0.22253    -0.17186     0.02386
  largest force 10.8 meV/Å
point 10
DAV:  14    -0.627337913734E+03   -0.14577E-06   -0.20042E-06  4152   0.610E-03
   1 F= -.62733791E+03 E0= -.62733791E+03  d E =-.148865E-98  mag=    -1.0000
  in kB      -1.54378    -2.26928    -1.40226     0.21654    -0.17358     0.02268
  largest force 3.0 meV/Å
point 11
DAV:  14    -0.627337913758E+03   -0.13824E-09   -0.29918E-09  3408   0.364E-04
   1 F= -.62733791E+03 E0= -.62733791E+03  d E =-.152946E-98  mag=    -1.0000
  in kB      -1.52439    -2.25273    -1.38486     0.21806    -0.17406     0.02320
  largest force 2.4 meV/Å
```

The last point's cell, positions and forces are:

```
  volume of cell :     1015.09
      direct lattice vectors                 reciprocal lattice vectors
    -1.979254800-10.339281100 -0.000646800     0.000041408 -0.096728942  0.039827587
   -10.414425400 -0.002785200  0.004063200    -0.096017730  0.018379474  0.020109339
    -2.717561100 -3.882702700 -9.427063500    -0.000041388  0.000014558 -0.106071636

 POSITION                                       TOTAL-FORCE (eV/Angst)
 -----------------------------------------------------------------------------------
     -9.60192     -1.34951     -2.97806         0.000476     -0.000004     -0.000091
     -8.91679    -10.88655     -9.25844         0.000215      0.000233      0.000051
     -9.37929     -8.91088     -2.53725         0.000039     -0.000140      0.000119
     -8.49482    -10.32286     -5.64691         0.000072      0.000254     -0.000183
    -11.31546    -12.13413     -6.52242         0.000230      0.000320     -0.000221
     -3.79067     -9.94811     -0.20818        -0.000310     -0.000299      0.000420
     -3.17733     -8.77303     -1.71737        -0.000481      0.000127     -0.000314
     -3.46778    -10.12184     -5.25232         0.000183     -0.000271      0.000484
     -8.73688     -4.94941     -2.02516         0.000372      0.000264      0.000603
    -12.26531     -7.26362     -3.97213         0.000163      0.000581     -0.000427
    -11.54423     -8.54973     -7.43186        -0.000650     -0.000362     -0.000321
    -13.61426    -10.96502     -9.33792         0.000229     -0.001228     -0.000344
     -6.80405     -7.92172     -3.49850        -0.000210     -0.000147      0.000499
     -5.25227     -7.08960     -4.48644         0.000261      0.000258     -0.000183
     -6.03449     -8.68729     -7.77646        -0.000576     -0.000166      0.000094
    -11.73903     -3.64701     -4.40047         0.000117      0.000724     -0.000077
     -5.73522     -5.12294     -7.40454         0.001095      0.000023      0.000048
     -0.99732     -3.16645     -0.51957         0.000124     -0.000529      0.000731
     -3.62354     -5.09979     -1.83913         0.000225     -0.000090      0.000001
     -9.78623     -5.54117     -6.78861        -0.000274      0.000027     -0.000008
     -8.71490     -6.63280     -5.46241         0.000015     -0.000139      0.000266
     -6.33032     -3.42635     -0.34013         0.000274     -0.000024      0.000301
     -5.90633    -12.48332     -6.41680        -0.000022      0.000105     -0.000079
     -5.20991     -0.03652     -0.07333         0.000255      0.000123      0.000738
     -3.94137     -1.71975     -2.85179        -0.000052      0.000169      0.000070
     -6.78194     -3.33865     -4.50346         0.000224     -0.000148     -0.000238
     -3.37129     -5.79214     -6.52506        -0.001667      0.000398     -0.000321
    -11.40726     -4.43250     -9.01708        -0.000026     -0.000225     -0.000277
    -11.25855    -10.88239     -9.39227         0.000201      0.000903     -0.000346
     -3.57120     -8.67702     -7.70059        -0.000288     -0.002198     -0.000864
    -10.55647     -5.98916     -2.99674        -0.000191      0.000898     -0.000498
     -8.58701    -12.56993     -6.83907        -0.000010      0.000405      0.000226
    -11.35758     -9.97663     -4.90378        -0.000313      0.000012      0.000326
     -3.59000     -2.93893     -0.33421         0.000178     -0.000215     -0.000190
     -3.81311     -3.90094     -4.37292        -0.000139      0.000324      0.000358
     -7.15844     -1.05734     -1.44787         0.000262      0.000035     -0.000354
 -----------------------------------------------------------------------------------
    total drift:                               -0.007511      0.005096     -0.002072
```

Strain 2 reversed is ε₂ = −1%.

```
point 1
DAV:  20    -0.627325294119E+03    0.13428E-05   -0.19568E-06  4128   0.754E-03
   1 F= -.62732529E+03 E0= -.62732529E+03  d E =-.180337E-93  mag=    -0.9999
  in kB       2.19849     5.44602     3.00891    -0.00446    -0.04452     0.29859
  largest force 171.5 meV/Å
point 2
DAV:  12    -0.627335496792E+03    0.76056E-07   -0.13749E-05  6984   0.200E-02
   1 F= -.62733550E+03 E0= -.62733550E+03  d E =-.668508-138  mag=    -1.0000
  in kB       0.97511     1.33431     0.44657    -0.35656     0.13971     0.10188
  largest force 82.3 meV/Å
point 3
DAV:  14    -0.627299745070E+03   -0.91488E-07   -0.10863E-05  6680   0.153E-02
   1 F= -.62729975E+03 E0= -.62729975E+03  d E =-.109583E-44  mag=    -1.0000
  in kB      -1.50446    -0.94710    -0.88056    -0.17305     0.75012    -0.40473
  largest force 281.6 meV/Å
point 4
DAV:  14    -0.627337620537E+03    0.36730E-06   -0.54433E-06  5480   0.126E-02
   1 F= -.62733762E+03 E0= -.62733762E+03  d E =-.268771-121  mag=    -1.0000
  in kB       0.65113     1.41125     0.44762    -0.23480     0.21398    -0.01365
  largest force 17.8 meV/Å
point 5
DAV:  14    -0.627337633031E+03   -0.21952E-07   -0.17314E-07  3696   0.291E-03
   1 F= -.62733763E+03 E0= -.62733763E+03  d E =-.118625-122  mag=    -1.0000
  in kB       0.66860     1.47248     0.56569    -0.22274     0.21434    -0.05888
  largest force 9.2 meV/Å
point 6
DAV:  14    -0.627337734240E+03   -0.10864E-06   -0.10781E-06  3504   0.688E-03
   1 F= -.62733773E+03 E0= -.62733773E+03  d E =-.824935-125  mag=    -1.0000
  in kB       0.66316     1.46077     0.50597    -0.22618     0.20401    -0.04072
  largest force 5.9 meV/Å
point 7
DAV:  14    -0.627336935008E+03    0.60347E-07   -0.39189E-07  3744   0.473E-03
   1 F= -.62733694E+03 E0= -.62733694E+03  d E =-.136419-125  mag=    -1.0000
  in kB       0.68201     1.49058     0.34697    -0.25209     0.18140     0.02079
  largest force 19.6 meV/Å
point 8
DAV:  14    -0.627337723564E+03    0.93351E-08   -0.24150E-07  3672   0.381E-03
   1 F= -.62733772E+03 E0= -.62733772E+03  d E =-.392273-124  mag=    -1.0000
  in kB       0.69553     1.47273     0.46605    -0.23925     0.19912    -0.01546
  largest force 6.9 meV/Å
point 9
DAV:  14    -0.627337739568E+03   -0.74942E-08   -0.36482E-07  3480   0.386E-03
   1 F= -.62733774E+03 E0= -.62733774E+03  d E =-.878388-124  mag=    -1.0000
  in kB       0.68961     1.49955     0.48415    -0.23206     0.20118    -0.01710
  largest force 12.3 meV/Å
point 10
DAV:  14    -0.627337749808E+03   -0.10010E-06   -0.10836E-06  3528   0.503E-03
   1 F= -.62733775E+03 E0= -.62733775E+03  d E =-.250234-123  mag=    -1.0000
  in kB       0.67312     1.47264     0.49316    -0.23082     0.20039    -0.02995
  largest force 7.1 meV/Å
point 11
DAV:  14    -0.627337740393E+03   -0.73560E-08   -0.81544E-08  3456   0.192E-03
   1 F= -.62733774E+03 E0= -.62733774E+03  d E =-.503898-123  mag=    -1.0000
  in kB       0.68077     1.47228     0.50927    -0.22384     0.19452    -0.02874
  largest force 2.8 meV/Å
point 12
DAV:  14    -0.627337740412E+03   -0.32742E-09   -0.19858E-09  3444   0.348E-04
   1 F= -.62733774E+03 E0= -.62733774E+03  d E =-.936497-123  mag=    -1.0000
  in kB       0.68164     1.47305     0.51012    -0.22383     0.19458    -0.02868
  largest force 2.4 meV/Å
```

The last point's cell, positions and forces are:

```
  volume of cell :      994.99
      direct lattice vectors                 reciprocal lattice vectors
    -1.979254800-10.134542900 -0.000646800     0.000041407 -0.098683061  0.039827587
   -10.414425400 -0.002730000  0.004063200    -0.096017730  0.018750776  0.020109339
    -2.717561100 -3.805817500 -9.427063500    -0.000041388  0.000014853 -0.106071636

 POSITION                                       TOTAL-FORCE (eV/Angst)
 -----------------------------------------------------------------------------------
     -9.59980     -1.32575     -2.97644         0.000414     -0.000632      0.000028
     -8.89519    -10.66749     -9.26380        -0.000763     -0.000252      0.000114
     -9.35840     -8.72252     -2.54062         0.000188      0.000067      0.000301
     -8.50212    -10.06533     -5.67210        -0.000509     -0.000554     -0.000116
    -11.30917    -11.92077     -6.52667        -0.000357     -0.000070     -0.000038
     -3.81151     -9.77348     -0.19712         0.000678      0.000057     -0.000269
     -3.21000     -8.61192     -1.72037         0.000567     -0.000045     -0.000009
     -3.46154     -9.92480     -5.26611        -0.000474     -0.000157      0.000277
     -8.70708     -4.82050     -1.99755        -0.000263     -0.000012     -0.000180
    -12.26288     -7.09667     -3.95264        -0.000168      0.000190     -0.000714
    -11.53523     -8.37744     -7.44227         0.000319      0.000392      0.000637
    -13.60318    -10.79459     -9.34151        -0.000666      0.001542     -0.000200
     -6.79324     -7.75791     -3.48890        -0.000359     -0.000236     -0.000079
     -5.23654     -6.95874     -4.49552        -0.000712     -0.001158      0.001855
     -6.05908     -8.55453     -7.80380         0.000377      0.000511      0.000832
    -11.74437     -3.53203     -4.39842        -0.000033      0.000469      0.000057
     -5.73115     -5.04557     -7.37921        -0.000121     -0.000207      0.000341
     -0.99256     -3.14468     -0.52694        -0.000209      0.000035     -0.000424
     -3.64380     -5.01751     -1.85816        -0.000243     -0.000077     -0.000014
     -9.80212     -5.41120     -6.77745         0.000015     -0.000151     -0.000050
     -8.72007     -6.46900     -5.43317        -0.000153     -0.000522     -0.000375
     -6.30471     -3.39355     -0.28293        -0.000624     -0.000329      0.000071
     -5.90440    -12.20259     -6.43653        -0.000449      0.000717      0.000371
     -5.23499     -0.02809     -0.05910         0.000475     -0.000617     -0.000252
     -3.96968     -1.63990     -2.86137        -0.000232     -0.000421     -0.000074
     -6.76878     -3.26689     -4.49441        -0.000241     -0.000413      0.000038
     -3.34984     -5.69742     -6.54645         0.001398      0.001123     -0.001585
    -11.42771     -4.36808     -9.02235         0.000571      0.000858      0.000122
    -11.24272    -10.69177     -9.39841         0.000493     -0.000793     -0.000036
     -3.58207     -8.54965     -7.70349         0.000596     -0.000863     -0.000944
    -10.55814     -5.80675     -2.97420         0.000201     -0.000227      0.000592
     -8.58152    -12.31767     -6.85792        -0.000317      0.000056      0.000288
    -11.34189     -9.75691     -4.92161         0.000513      0.000339     -0.000457
     -3.58993     -2.87253     -0.33433         0.000287      0.000541     -0.000459
     -3.82313     -3.81244     -4.37746        -0.000128      0.000951      0.000365
     -7.17404     -1.07057     -1.44988        -0.000072     -0.000114     -0.000015
 -----------------------------------------------------------------------------------
    total drift:                               -0.005811     -0.003009     -0.001898
```

Strain 3 is ε₃ = 1%.

```
point 1
DAV:  22    -0.627323775527E+03   -0.13822E-05   -0.31884E-06  4336   0.824E-03
   1 F= -.62732378E+03 E0= -.62732378E+03  d E =-.815578E-11  mag=    -1.0000
  in kB      -3.75233    -3.90923    -6.84412     0.02718     0.97629    -0.12434
  largest force 190.3 meV/Å
point 2
DAV:  14    -0.627336346987E+03    0.50736E-06   -0.22729E-06  3992   0.995E-03
   1 F= -.62733635E+03 E0= -.62733635E+03  d E =-.867180-109  mag=    -1.0000
  in kB      -1.73500    -1.30016    -2.24137     0.14267    -0.02604    -0.45034
  largest force 52.4 meV/Å
point 3
DAV:  11    -0.627316187759E+03   -0.41119E-06   -0.14670E-05  7864   0.159E-02
   1 F= -.62731619E+03 E0= -.62731619E+03  d E =-.239978-106  mag=    -1.0000
  in kB       0.24026    -0.88346    -1.42102    -0.15953    -0.55560    -0.16395
  largest force 309.8 meV/Å
point 4
DAV:  11    -0.627337449872E+03   -0.10705E-05   -0.96161E-06  6784   0.135E-02
   1 F= -.62733745E+03 E0= -.62733745E+03  d E =-.194509-117  mag=    -1.0000
  in kB      -1.58492    -1.46119    -2.61004     0.11627     0.03467    -0.36947
  largest force 16.2 meV/Å
point 5
DAV:  14    -0.627337468460E+03   -0.10538E-06   -0.21868E-06  4064   0.743E-03
   1 F= -.62733747E+03 E0= -.62733747E+03  d E =-.867246-115  mag=    -1.0000
  in kB      -1.55758    -1.47386    -2.57590     0.07897     0.05508    -0.34557
  largest force 14.9 meV/Å
point 6
DAV:  14    -0.627337491690E+03    0.39996E-07   -0.79260E-07  3640   0.728E-03
   1 F= -.62733749E+03 E0= -.62733749E+03  d E =-.133597-112  mag=    -1.0000
  in kB      -1.48740    -1.44131    -2.47924     0.05577     0.05628    -0.33741
  largest force 12.7 meV/Å
point 7
DAV:  14    -0.627337587545E+03   -0.19201E-07   -0.13939E-07  3496   0.290E-03
   1 F= -.62733759E+03 E0= -.62733759E+03  d E =-.491856-112  mag=    -1.0000
  in kB      -1.50457    -1.37487    -2.41841     0.08525     0.04789    -0.34483
  largest force 3.2 meV/Å
point 8
DAV:  14    -0.627337596514E+03   -0.17120E-07   -0.25301E-07  3456   0.327E-03
   1 F= -.62733760E+03 E0= -.62733760E+03  d E =-.973418-112  mag=    -1.0000
  in kB      -1.52916    -1.40399    -2.47368     0.09093     0.04299    -0.35072
  largest force 3.9 meV/Å
point 9
DAV:  14    -0.627337599853E+03   -0.10768E-07   -0.12272E-07  3456   0.224E-03
   1 F= -.62733760E+03 E0= -.62733760E+03  d E =-.512672-111  mag=    -1.0000
  in kB      -1.51845    -1.40786    -2.47806     0.08351     0.05969    -0.34563
  largest force 2.0 meV/Å
point 10
DAV:  14    -0.627337599880E+03   -0.19645E-09   -0.30237E-09  3432   0.367E-04
   1 F= -.62733760E+03 E0= -.62733760E+03  d E =-.105121-110  mag=    -1.0000
  in kB      -1.51739    -1.40694    -2.47723     0.08357     0.05975    -0.34569
  largest force 1.1 meV/Å
```

The last point's cell, positions and forces are:

```
  volume of cell :     1015.09
      direct lattice vectors                 reciprocal lattice vectors
    -1.979254800-10.236912000 -0.000653300     0.000041407 -0.097696231  0.039433255
   -10.414425400 -0.002757600  0.004103800    -0.096017730  0.018563268  0.019910237
    -2.717561100 -3.844260100 -9.521334100    -0.000041388  0.000014704 -0.105021423

 POSITION                                       TOTAL-FORCE (eV/Angst)
 -----------------------------------------------------------------------------------
     -9.60055     -1.33192     -3.02367         0.000110      0.000283     -0.000124
     -8.90792    -10.77688     -9.32983        -0.000009      0.000017     -0.000000
     -9.36686     -8.81964     -2.56383         0.000259     -0.000029     -0.000130
     -8.49177    -10.19067     -5.71497        -0.000185     -0.000190     -0.000211
    -11.31065    -12.02345     -6.58227        -0.000263      0.000105     -0.000086
     -3.79796     -9.84440     -0.19232         0.000303      0.000507     -0.000540
     -3.19837     -8.69040     -1.72273        -0.000028     -0.000099     -0.000076
     -3.46605    -10.02027     -5.30964        -0.000104     -0.000197      0.000092
     -8.72727     -4.89627     -2.03190         0.000176     -0.000251     -0.000259
    -12.26945     -7.18608     -3.99332         0.000063     -0.000081      0.000156
    -11.55146     -8.46003     -7.50282        -0.000234     -0.000465     -0.000002
    -13.60087    -10.87821     -9.43341        -0.000217      0.000104     -0.000185
     -6.80863     -7.82324     -3.53254        -0.000774     -0.000351      0.000433
     -5.26089     -7.01363     -4.54753         0.000148     -0.000313      0.000319
     -6.03032     -8.61955     -7.89084        -0.000110      0.000054     -0.000023
    -11.73929     -3.60495     -4.44083         0.000110      0.000423      0.000297
     -5.74277     -5.08181     -7.48461        -0.000160      0.000213     -0.000201
     -0.98929     -3.14000     -0.53071         0.000343     -0.000309      0.000256
     -3.62079     -5.05753     -1.86519         0.000196      0.000130     -0.000222
     -9.78665     -5.47509     -6.86338         0.000226     -0.000281      0.000424
     -8.73080     -6.53842     -5.50417        -0.000311      0.000057      0.000052
     -6.31382     -3.41128     -0.32768         0.000187      0.000089      0.000144
     -5.90375    -12.35949     -6.46166        -0.000060      0.000080     -0.000373
     -7.19948    -10.27171     -0.08929        -0.000245      0.000317      0.000038
     -3.95301     -1.69167     -2.88157        -0.000181      0.000011      0.000050
     -6.77689     -3.31036     -4.55719         0.000075      0.000158     -0.000575
     -3.38226     -5.74101     -6.59027         0.000112      0.000634      0.000913
    -11.41487     -4.41057     -9.12973        -0.000217      0.000269      0.000078
    -11.24754    -10.78483     -9.47868         0.000339      0.000210     -0.000192
     -3.57227     -8.60051     -7.78367        -0.000261     -0.000728      0.000188
    -10.55380     -5.92166     -3.00860         0.000558      0.000447     -0.000400
     -8.58074    -12.44105     -6.89528         0.000062     -0.000586      0.000276
    -11.35873     -9.87158     -4.96012        -0.000070     -0.000264     -0.000034
     -3.58039     -2.90301     -0.35387        -0.000105      0.000179     -0.000078
     -3.81355     -3.86809     -4.40513         0.000089     -0.000269     -0.000262
     -7.16213     -1.06379     -1.46442         0.000179      0.000128      0.000256
 -----------------------------------------------------------------------------------
    total drift:                               -0.010753      0.003825     -0.001938
```

Strain 3 reversed is ε₃ = −1%.

```
point 1
DAV:  20    -0.627323137523E+03    0.14302E-05   -0.18808E-06  4056   0.757E-03
   1 F= -.62732314E+03 E0= -.62732314E+03  d E =-.130344-119  mag=    -0.9999
  in kB       2.79126     3.02705     6.15949    -0.00904    -1.06661     0.12275
  largest force 197.4 meV/Å
point 2
DAV:  12    -0.627335493637E+03    0.51962E-06   -0.14109E-05  8360   0.132E-02
   1 F= -.62733549E+03 E0= -.62733549E+03  d E =-.482008-127  mag=    -1.0000
  in kB       0.97268     0.49424     1.58835    -0.17898    -0.08288     0.45993
  largest force 63.4 meV/Å
point 3
DAV:  12    -0.627311383403E+03    0.20138E-06   -0.12934E-05  7400   0.187E-02
   1 F= -.62731138E+03 E0= -.62731138E+03  d E =-.542444E-15  mag=    -1.0000
  in kB      -1.05448    -0.27280    -0.15169     0.13146     0.74852     0.31756
  largest force 255.1 meV/Å
point 4
DAV:  13    -0.627337224587E+03   -0.10378E-06   -0.50354E-06  5272   0.112E-02
   1 F= -.62733722E+03 E0= -.62733722E+03  d E =-.777851-121  mag=    -1.0000
  in kB       0.67892     0.43590     1.50140    -0.08947     0.00402     0.39417
  largest force 9.5 meV/Å
point 5
DAV:  14    -0.627337272896E+03   -0.14028E-07   -0.28581E-07  3808   0.383E-03
   1 F= -.62733727E+03 E0= -.62733727E+03  d E =-.255854-119  mag=    -1.0000
  in kB       0.70190     0.52606     1.65402    -0.04580     0.01057     0.35517
  largest force 8.6 meV/Å
point 6
DAV:  14    -0.627337351993E+03   -0.53209E-07   -0.90148E-07  3552   0.715E-03
   1 F= -.62733735E+03 E0= -.62733735E+03  d E =-.655230-119  mag=    -1.0000
  in kB       0.70490     0.49374     1.62594    -0.05857    -0.01549     0.35004
  largest force 9.8 meV/Å
point 7
DAV:  14    -0.627337123351E+03    0.12937E-07   -0.15983E-07  3688   0.285E-03
   1 F= -.62733712E+03 E0= -.62733712E+03  d E =-.533025-119  mag=    -1.0000
  in kB       0.71277     0.45753     1.60476    -0.08826    -0.05603     0.33915
  largest force 12.7 meV/Å
point 8
DAV:  14    -0.627337369486E+03   -0.27008E-07   -0.14561E-07  3600   0.273E-03
   1 F= -.62733737E+03 E0= -.62733737E+03  d E =-.116545-117  mag=    -1.0000
  in kB       0.72341     0.48486     1.61609    -0.06995    -0.02408     0.35358
  largest force 4.0 meV/Å
point 9
DAV:  14    -0.627337355535E+03    0.19216E-07   -0.10386E-06  3560   0.858E-03
   1 F= -.62733736E+03 E0= -.62733736E+03  d E =-.516935-117  mag=    -1.0000
  in kB       0.71577     0.50721     1.63150    -0.06560    -0.02412     0.35137
  largest force 9.9 meV/Å
point 10
DAV:  14    -0.627337365341E+03    0.20387E-07   -0.15434E-07  3432   0.242E-03
   1 F= -.62733737E+03 E0= -.62733737E+03  d E =-.325648-116  mag=    -1.0000
  in kB       0.71378     0.50201     1.62213    -0.06630    -0.02344     0.34961
  largest force 8.2 meV/Å
point 11
DAV:  14    -0.627337371761E+03   -0.75597E-08   -0.85641E-08  3456   0.199E-03
   1 F= -.62733737E+03 E0= -.62733737E+03  d E =-.154705-115  mag=    -1.0000
  in kB       0.71870     0.50928     1.62630    -0.06541    -0.02137     0.35636
  largest force 1.7 meV/Å
point 12
DAV:  14    -0.627337371784E+03    0.75670E-09   -0.22097E-09  3408   0.270E-04
   1 F= -.62733737E+03 E0= -.62733737E+03  d E =-.724359-115  mag=    -1.0000
  in kB       0.71856     0.50896     1.62598    -0.06528    -0.02145     0.35640
  largest force 1.1 meV/Å
```

The last point's cell, positions and forces are:

```
  volume of cell :      994.99
      direct lattice vectors                 reciprocal lattice vectors
    -1.979254800-10.236912000 -0.000640300     0.000041408 -0.097696231  0.040229886
   -10.414425400 -0.002757600  0.004022600    -0.096017730  0.018563268  0.020312463
    -2.717561100 -3.844260100 -9.332792900    -0.000041388  0.000014704 -0.107143066

 POSITION                                       TOTAL-FORCE (eV/Angst)
 -----------------------------------------------------------------------------------
     -9.59947     -1.34600     -2.93192         0.000064      0.000049     -0.000023
     -8.90517    -10.77675     -9.19332         0.000004      0.000069      0.000125
     -9.36992     -8.81462     -2.51230        -0.000060      0.000095      0.000053
     -8.50807    -10.19781     -5.60447         0.000129      0.000287      0.000093
    -11.31571    -12.03137     -6.46829         0.000065      0.000210     -0.000050
     -3.80287     -9.87917     -0.21417        -0.000235     -0.000089      0.000226
     -3.18784     -8.69447     -1.71447        -0.000327     -0.000053      0.000022
     -3.46469    -10.02619     -5.21014        -0.000032     -0.000165      0.000384
     -8.71743     -4.87170     -1.99212        -0.000235     -0.000024      0.000129
    -12.25749     -7.17333     -3.93245         0.000141      0.000163     -0.000364
    -11.52720     -8.46670     -7.36953        -0.000632     -0.000435     -0.000278
    -13.61785    -10.87914     -9.24864        -0.000042     -0.001074     -0.000189
     -6.78654     -7.86139     -3.45512         0.000280      0.000203      0.000129
     -5.22653     -7.03594     -4.43242         0.000062      0.000232     -0.000245
     -6.06665     -8.62146     -7.68870        -0.000535     -0.000116     -0.000043
    -11.74610     -3.57084     -4.35879         0.000107      0.000260     -0.000083
     -5.72080     -5.08602     -7.29917        -0.000439      0.000423     -0.000351
     -0.99986     -3.17204     -0.51275         0.000033     -0.000138      0.000391
     -3.64353     -5.05982     -1.83325         0.000302     -0.000004      0.000135
     -9.79578     -5.47514     -6.69809        -0.000063     -0.000206      0.000094
     -8.70002     -6.56786     -5.39171        -0.000228      0.000154     -0.000123
     -6.32096     -3.41153     -0.29382        -0.000061      0.000103     -0.000080
     -5.90900    -12.32323     -6.39148         0.000118      0.000209      0.000000
     -5.22223     -0.03153     -0.04376        -0.000247      0.000072      0.000081
     -3.96328     -1.66752     -2.83143         0.000119      0.000229     -0.000014
     -6.77612     -3.29707     -4.44318         0.000092      0.000152      0.000161
     -3.33902     -5.74874     -6.47904         0.000061     -0.000238      0.000452
    -11.41810     -4.38475     -8.90790        -0.000109     -0.000374     -0.000043
    -11.25474    -10.78813     -9.31346         0.000813      0.000319     -0.000445
     -3.58216     -8.62705     -7.62086         0.000044      0.000070     -0.000389
    -10.56112     -5.87249     -2.96403         0.000565      0.000284      0.000011
     -8.58936    -12.44741     -6.80326        -0.000075     -0.000458     -0.000086
    -11.34112     -9.86212     -4.86608         0.000145      0.000278     -0.000111
     -3.60058     -2.90982     -0.31372         0.000176      0.000094      0.000161
     -3.82448     -3.84291     -4.34586        -0.000221     -0.000465      0.000028
     -7.17079     -1.06408     -1.43175         0.000217     -0.000117      0.000240
 -----------------------------------------------------------------------------------
    total drift:                               -0.005028     -0.004558      0.001424
```

Strain 4 is ε₄ = 1.5%.

```
point 1
DAV:  22    -0.627322533595E+03   -0.97253E-06   -0.28765E-06  4216   0.803E-03
   1 F= -.62732253E+03 E0= -.62732253E+03  d E =-.499638-132  mag=    -1.0000
  in kB       0.13205    -0.33891     1.14594    -0.05666    -4.56180     0.06238
  largest force 242.8 meV/Å
point 2
DAV:  11    -0.627336919616E+03    0.55613E-06   -0.72723E-06  5688   0.131E-02
   1 F= -.62733692E+03 E0= -.62733692E+03  d E =-.226905-113  mag=    -1.0000
  in kB      -0.42271    -0.72844    -0.42201     0.07920    -1.09680     0.24584
  largest force 62.6 meV/Å
point 3
DAV:  11    -0.627321802002E+03    0.60919E-06   -0.12741E-05  7384   0.153E-02
   1 F= -.62732180E+03 E0= -.62732180E+03  d E =-.123937-113  mag=    -1.0000
  in kB       0.65198    -1.01415    -1.00318    -0.27993    -0.34800     0.56586
  largest force 268.1 meV/Å
point 4
DAV:  11    -0.627337859653E+03    0.80281E-06   -0.94284E-06  7088   0.135E-02
   1 F= -.62733786E+03 E0= -.62733786E+03  d E =-.228251-113  mag=    -1.0000
  in kB      -0.18302    -0.72290    -0.37721    -0.03181    -1.09564     0.26402
  largest force 17.7 meV/Å
point 5
DAV:  14    -0.627337841948E+03    0.43061E-06   -0.42009E-06  5120   0.947E-03
   1 F= -.62733784E+03 E0= -.62733784E+03  d E =-.304516-112  mag=    -1.0000
  in kB      -0.10889    -0.73086    -0.29860    -0.05227    -1.25994     0.27859
  largest force 17.1 meV/Å
point 6
DAV:  15    -0.627338161598E+03    0.17256E-06   -0.42119E-06  5272   0.980E-03
   1 F= -.62733816E+03 E0= -.62733816E+03  d E =-.190270-111  mag=    -1.0000
  in kB      -0.11478    -0.77333    -0.35032    -0.02668    -1.29808     0.27922
  largest force 13.2 meV/Å
point 7
DAV:  14    -0.627338217393E+03   -0.29264E-07   -0.26820E-07  3560   0.327E-03
   1 F= -.62733822E+03 E0= -.62733822E+03  d E =-.221187-108  mag=    -1.0000
  in kB      -0.20243    -0.77351    -0.42619    -0.01319    -1.20569     0.27235
  largest force 9.3 meV/Å
point 8
DAV:  14    -0.627338239663E+03    0.36987E-06   -0.18116E-06  3816   0.994E-03
   1 F= -.62733824E+03 E0= -.62733824E+03  d E =-.351348-107  mag=    -1.0000
  in kB      -0.17758    -0.76552    -0.41549    -0.01977    -1.20511     0.28111
  largest force 2.9 meV/Å
point 9
DAV:  14    -0.627338238957E+03   -0.74739E-07   -0.35802E-06  4360   0.793E-03
   1 F= -.62733824E+03 E0= -.62733824E+03  d E =-.166429-107  mag=    -1.0000
  in kB      -0.13311    -0.76038    -0.38853    -0.02101    -1.21495     0.28349
  largest force 6.7 meV/Å
point 10
DAV:  15    -0.627331713330E+03   -0.15685E-06   -0.17464E-06  4104   0.681E-03
   1 F= -.62733171E+03 E0= -.62733171E+03  d E =-.422071-112  mag=    -1.0000
  in kB       0.22991    -0.92649    -0.29835    -0.02582    -1.29601     0.35035
  largest force 70.4 meV/Å
point 11
DAV:  15    -0.627338230824E+03    0.12686E-05   -0.64607E-06  5832   0.128E-02
   1 F= -.62733823E+03 E0= -.62733823E+03  d E =-.101280-107  mag=    -1.0000
  in kB      -0.12860    -0.78386    -0.39571    -0.01963    -1.22305     0.28426
  largest force 4.7 meV/Å
point 12
DAV:  14    -0.627336543232E+03    0.37471E-08   -0.14599E-06  3848   0.818E-03
   1 F= -.62733654E+03 E0= -.62733654E+03  d E =-.144561-109  mag=    -1.0000
  in kB       0.00412    -0.87710    -0.36515     0.01351    -1.28636     0.30651
  largest force 18.8 meV/Å
point 13
DAV:  14    -0.627338106225E+03    0.20333E-06   -0.89842E-07  3840   0.839E-03
   1 F= -.62733811E+03 E0= -.62733811E+03  d E =-.301758-108  mag=    -1.0000
  in kB      -0.12819    -0.81073    -0.41121    -0.00079    -1.22450     0.29478
  largest force 6.6 meV/Å
point 14
DAV:  14    -0.627338208483E+03    0.10077E-05   -0.23021E-06  4160   0.135E-02
   1 F= -.62733821E+03 E0= -.62733821E+03  d E =-.102362-107  mag=    -1.0000
  in kB      -0.06135    -0.72120    -0.33038    -0.01046    -1.22111     0.28721
  largest force 6.1 meV/Å
point 15
DAV:  14    -0.627338144433E+03   -0.40571E-07   -0.62640E-07  3552   0.569E-03
   1 F= -.62733814E+03 E0= -.62733814E+03  d E =-.735053-108  mag=    -1.0000
  in kB      -0.15888    -0.82596    -0.44117    -0.00031    -1.21855     0.29424
  largest force 13.5 meV/Å
point 16
DAV:  14    -0.627338156062E+03    0.27074E-07   -0.41645E-06  4240   0.855E-03
   1 F= -.62733816E+03 E0= -.62733816E+03  d E =-.528698-108  mag=    -1.0000
  in kB      -0.14834    -0.79273    -0.41406     0.00411    -1.21599     0.29075
  largest force 10.1 meV/Å
point 17
DAV:  14    -0.627338165110E+03   -0.12311E-07   -0.66648E-07  3528   0.752E-03
   1 F= -.62733817E+03 E0= -.62733817E+03  d E =-.106279-107  mag=    -1.0000
  in kB      -0.13641    -0.80347    -0.40623     0.00528    -1.25085     0.28024
  largest force 5.8 meV/Å
point 18
DAV:  14    -0.627338165142E+03    0.77853E-09   -0.19432E-09  3420   0.330E-04
   1 F= -.62733817E+03 E0= -.62733817E+03  d E =-.106802-107  mag=    -1.0000
  in kB      -0.12922    -0.79652    -0.39965     0.00513    -1.25091     0.28041
  largest force 5.9 meV/Å
```

The last point's cell, positions and forces are:

```
  volume of cell :     1004.98
      direct lattice vectors                 reciprocal lattice vectors
    -1.979254800-10.236916900 -0.077423600     0.000041407 -0.098000449  0.040562590
   -10.414425400 -0.002727100  0.004042500    -0.096017730  0.018413484  0.019971238
    -2.717561100 -3.914963100 -9.455895500    -0.000041388  0.000810286 -0.106077713

 POSITION                                       TOTAL-FORCE (eV/Angst)
 -----------------------------------------------------------------------------------
     -9.59076     -1.38214     -2.99117        -0.000608      0.001476      0.000678
     -8.90600    -10.84370     -9.34488        -0.000820      0.001103      0.000777
     -9.39928     -8.83239     -2.61944        -0.000642      0.001417      0.000333
     -8.50031    -10.25087     -5.72772        -0.000229     -0.000835      0.001441
    -11.31532    -12.06588     -6.59679        -0.000377      0.000263      0.000313
     -3.80047     -9.86311     -0.28116        -0.000652      0.000321      0.000074
     -3.16192     -8.70953     -1.79750        -0.001158      0.000405     -0.000683
     -3.46414    -10.05453     -5.32621         0.000011     -0.000725     -0.000627
     -8.72955     -4.89854     -2.05286        -0.001151     -0.000127      0.000564
    -12.26005     -7.19454     -4.03250         0.001350     -0.000593     -0.000042
    -11.53610     -8.51463     -7.51666        -0.002055     -0.000937     -0.000949
    -13.60903    -10.95025     -9.40922        -0.001169     -0.000568     -0.000852
     -6.80618     -7.87250     -3.53539         0.001126      0.000005      0.000658
     -5.24478     -7.06054     -4.52452         0.001686     -0.000155     -0.000093
     -6.05023     -8.67476     -7.83797        -0.001573      0.000069     -0.000110
    -11.73730     -3.60920     -4.43732         0.000995     -0.000431     -0.000950
     -5.75195     -5.13757     -7.43600        -0.004638      0.001246     -0.000665
     -0.98821     -3.14479     -0.53961         0.000166      0.000258     -0.000204
     -3.61035     -5.06805     -1.86049         0.000615     -0.000053      0.000403
     -9.80087     -5.52808     -6.83189         0.001064      0.000373     -0.001831
     -8.71856     -6.59258     -5.49115         0.001137     -0.000766      0.000798
     -6.30784     -3.41941     -0.32470         0.000143     -0.001111     -0.000944
     -5.91213    -12.38910     -6.53339         0.000223      0.000010     -0.000738
     -7.20190    -10.26346     -0.16977        -0.000127     -0.001361     -0.001387
     -3.96323     -1.70713     -2.89385         0.000715      0.000241     -0.000168
     -6.76704     -3.36828     -4.51321        -0.000339     -0.001611      0.000366
     -3.37899     -5.78318     -6.57419         0.003057     -0.000790      0.001983
    -11.42119     -4.47918     -9.06452         0.000731     -0.000349      0.000951
    -11.25203    -10.85189     -9.46556         0.000992      0.000364      0.001531
     -3.57640     -8.67824     -7.76886         0.002756      0.003664      0.003682
    -10.55626     -5.91988     -3.03816         0.000383      0.001240     -0.001954
     -8.58877    -12.49745     -6.93081        -0.000681     -0.002066     -0.000916
    -11.34351     -9.89736     -4.98906         0.000037      0.000321     -0.000463
     -3.58583     -2.89954     -0.35777        -0.001241      0.001449      0.001483
     -3.81121     -3.89749     -4.39657        -0.000923     -0.001884     -0.001975
     -7.16414     -1.07412     -1.45994         0.001196      0.000136     -0.000482
 -----------------------------------------------------------------------------------
    total drift:                               -0.003739      0.001946      0.002743
```

Strain 4 reversed is ε₄ = −1.5%.

```
point 1
DAV:  20    -0.627322392732E+03    0.12626E-05   -0.20635E-06  4160   0.756E-03
   1 F= -.62732239E+03 E0= -.62732239E+03  d E =-.842088E-88  mag=    -0.9999
  in kB      -1.10378    -0.56152    -1.94438     0.07569     4.52017    -0.05608
  largest force 228.2 meV/Å
point 2
DAV:  11    -0.627333027603E+03   -0.86418E-06   -0.10070E-05  6888   0.124E-02
   1 F= -.62733303E+03 E0= -.62733303E+03  d E =-.978336-126  mag=    -1.0000
  in kB      -0.22700    -0.24106    -0.52021    -0.09208     1.00352    -0.16319
  largest force 147.4 meV/Å
point 3
DAV:  15    -0.627263482995E+03   -0.12777E-06   -0.31758E-06  4880   0.136E-02
   1 F= -.62726348E+03 E0= -.62726348E+03  d E =-.419683E-20  mag=    -1.0000
  in kB      -1.64509     0.97470     1.85212     0.33380    -2.38968    -0.78618
  largest force 342.9 meV/Å
point 4
DAV:  13    -0.627337073395E+03   -0.11977E-05   -0.15978E-05  7832   0.150E-02
   1 F= -.62733707E+03 E0= -.62733707E+03  d E =-.167017E-98  mag=    -1.0000
  in kB      -0.90267    -0.27040    -0.60378     0.07992     1.28640    -0.30571
  largest force 60.7 meV/Å
point 5
DAV:  14    -0.627337575827E+03   -0.26499E-07   -0.24801E-07  3776   0.342E-03
   1 F= -.62733758E+03 E0= -.62733758E+03  d E =-.541028-120  mag=    -1.0000
  in kB      -0.71415    -0.15047    -0.45505     0.07483     1.29999    -0.30080
  largest force 18.3 meV/Å
point 6
DAV:  14    -0.627337797301E+03   -0.28303E-07   -0.20903E-07  3624   0.317E-03
   1 F= -.62733780E+03 E0= -.62733780E+03  d E =-.758951-124  mag=    -1.0000
  in kB      -0.68627    -0.19589    -0.50590     0.04169     1.22758    -0.27399
  largest force 10.4 meV/Å
point 7
DAV:  14    -0.627337836636E+03    0.33899E-07   -0.71253E-07  3616   0.578E-03
   1 F= -.62733784E+03 E0= -.62733784E+03  d E =-.210051-123  mag=    -1.0000
  in kB      -0.67107    -0.21561    -0.50411     0.04218     1.22268    -0.27294
  largest force 10.2 meV/Å
point 8
DAV:  14    -0.627337848363E+03   -0.99375E-07   -0.80665E-07  3456   0.578E-03
   1 F= -.62733785E+03 E0= -.62733785E+03  d E =-.308019-122  mag=    -1.0000
  in kB      -0.67733    -0.19606    -0.49500     0.05164     1.25715    -0.27032
  largest force 9.4 meV/Å
point 9
DAV:  14    -0.627337816558E+03   -0.14690E-07   -0.18656E-07  3456   0.271E-03
   1 F= -.62733782E+03 E0= -.62733782E+03  d E =-.472696-121  mag=    -1.0000
  in kB      -0.68686    -0.18530    -0.50749     0.05745     1.28422    -0.27303
  largest force 4.8 meV/Å
point 10
DAV:  14    -0.627337816597E+03    0.36380E-09   -0.39352E-09  3432   0.424E-04
   1 F= -.62733782E+03 E0= -.62733782E+03  d E =-.644359-120  mag=    -1.0000
  in kB      -0.68652    -0.18486    -0.50713     0.05747     1.28423    -0.27310
  largest force 4.6 meV/Å
```

The last point's cell, positions and forces are:

```
  volume of cell :     1004.98
      direct lattice vectors                 reciprocal lattice vectors
    -1.979254800-10.236907100  0.076130000     0.000041408 -0.097403003  0.039097065
   -10.414425400 -0.002788100  0.004083900    -0.096017730  0.018715141  0.020249703
    -2.717561100 -3.773557100 -9.398231500    -0.000041388 -0.000780877 -0.106077494

 POSITION                                       TOTAL-FORCE (eV/Angst)
 -----------------------------------------------------------------------------------
     -9.60306     -1.30053     -2.96579        -0.000544      0.001224     -0.000256
     -8.90543    -10.71217     -9.18452         0.000783     -0.000217     -0.000015
     -9.33407     -8.80721     -2.45742         0.002460      0.000303     -0.000641
     -8.49984    -10.13351     -5.59797        -0.000091      0.000165     -0.001192
    -11.30994    -11.98823     -6.45513        -0.000263     -0.000191      0.000177
     -3.79852     -9.85570     -0.12989         0.000458      0.000582      0.000086
     -3.21815     -8.67356     -1.64500        -0.000610     -0.000788      0.000924
     -3.46544     -9.99203     -5.18741        -0.000195     -0.000328     -0.000028
     -8.71400     -4.86856     -1.96910         0.000167     -0.000226     -0.000671
    -12.26444     -7.16061     -3.89643        -0.001205     -0.000259      0.001326
    -11.54590     -8.41738     -7.35688         0.000422     -0.000340      0.000955
    -13.60825    -10.81280     -9.27383         0.000434      0.000243      0.000203
     -6.78870     -7.80733     -3.45477        -0.000543      0.000348     -0.000933
     -5.24498     -6.98343     -4.46215        -0.000968     -0.000725      0.001600
     -6.04517     -8.56688     -7.73986        -0.000230      0.000136     -0.000929
    -11.74965     -3.55972     -4.35430         0.000130     -0.000571      0.000259
     -5.70223     -5.02568     -7.35391         0.001973     -0.002452      0.003066
     -1.00051     -3.16826     -0.50203        -0.000214     -0.001057     -0.000157
     -3.65459     -5.04875     -1.83689        -0.001269     -0.000090     -0.000218
     -9.79803     -5.42414     -6.72898         0.000722      0.000143      0.000957
     -8.72003     -6.51141     -5.40668        -0.000471      0.001183     -0.000308
     -6.32558     -3.40422     -0.28899         0.000168      0.000400      0.000556
     -5.89957    -12.29192     -6.31820        -0.000160     -0.000587      0.000010
     -5.22490     -0.04030     -0.02912         0.000716      0.001546     -0.000602
     -3.96004     -1.65039     -2.81505         0.000382     -0.001431     -0.000244
     -6.78552     -3.23780     -4.49121        -0.000311      0.000837      0.000466
     -3.33780     -5.70469     -6.48992        -0.001243      0.000820     -0.004382
    -11.42059     -4.32191     -8.97505         0.000698      0.001943      0.000600
    -11.24844    -10.72516     -9.33026        -0.001036     -0.000552      0.001028
     -3.57883     -8.56025     -7.63588        -0.000433      0.000573     -0.001053
    -10.55782     -5.87182     -2.93330         0.001068     -0.000792     -0.000185
     -8.57916    -12.38862     -6.77043         0.000104     -0.000118      0.000414
    -11.35470     -9.83851     -4.83631        -0.000359     -0.000242     -0.000478
     -3.59315     -2.91291     -0.30859         0.000078     -0.000288      0.000132
     -3.82715     -3.81213     -4.35225        -0.000377      0.001146     -0.000250
     -7.16838     -1.05678     -1.43159        -0.000243     -0.000336     -0.000218
 -----------------------------------------------------------------------------------
    total drift:                                0.004660     -0.000720      0.002824
```

Strain 5 is ε₅ = 1.5%.

```
point 1
DAV:  20    -0.627328000050E+03    0.16160E-05   -0.19264E-06  4088   0.756E-03
   1 F= -.62732800E+03 E0= -.62732800E+03  d E =-.453867E-12  mag=    -0.9999
  in kB      -1.35738    -0.97868    -0.71341     0.30362     0.06006    -3.37079
  largest force 193.2 meV/Å
point 2
DAV:  11    -0.627332849894E+03   -0.93171E-06   -0.84728E-06  5856   0.130E-02
   1 F= -.62733285E+03 E0= -.62733285E+03  d E =-.389416-133  mag=    -1.0000
  in kB      -0.58681    -0.57219    -1.12263     0.19929     0.16833    -1.06844
  largest force 157.1 meV/Å
point 3
DAV:  14    -0.627265756796E+03   -0.99069E-06   -0.51054E-06  5680   0.149E-02
   1 F= -.62726576E+03 E0= -.62726576E+03  d E =-.380731E-31  mag=    -1.0000
  in kB      -1.97123     0.77247    -1.26810     0.77507     1.08541     2.20102
  largest force 395.3 meV/Å
point 4
DAV:  13    -0.627337710820E+03   -0.17512E-05   -0.13359E-05  7640   0.220E-02
   1 F= -.62733771E+03 E0= -.62733771E+03  d E =-.256898-118  mag=    -1.0000
  in kB      -1.17995    -0.51464    -1.15856     0.31533     0.25945    -1.22272
  largest force 28.7 meV/Å
point 5
DAV:  14    -0.627337740432E+03   -0.56498E-07   -0.39412E-07  3736   0.445E-03
   1 F= -.62733774E+03 E0= -.62733774E+03  d E =-.545445-114  mag=    -1.0000
  in kB      -1.14550    -0.34333    -0.90630     0.36014     0.32772    -1.21603
  largest force 16.5 meV/Å
point 6
DAV:  14    -0.627338145988E+03   -0.31745E-07   -0.20815E-07  3608   0.313E-03
   1 F= -.62733815E+03 E0= -.62733815E+03  d E =-.956404-114  mag=    -1.0000
  in kB      -1.10379    -0.38813    -0.96440     0.32042     0.30706    -1.21402
  largest force 8.9 meV/Å
point 7
DAV:  14    -0.627338145551E+03    0.24316E-07   -0.56150E-07  3568   0.557E-03
   1 F= -.62733815E+03 E0= -.62733815E+03  d E =-.499351-114  mag=    -1.0000
  in kB      -1.08792    -0.44207    -1.00080     0.30554     0.28151    -1.22019
  largest force 10.9 meV/Å
point 8
DAV:  14    -0.627338177197E+03   -0.21646E-07   -0.46784E-07  3504   0.512E-03
   1 F= -.62733818E+03 E0= -.62733818E+03  d E =-.786373-114  mag=    -1.0000
  in kB      -1.08888    -0.44698    -1.00127     0.31143     0.27744    -1.23095
  largest force 2.4 meV/Å
point 9
DAV:  14    -0.627338148993E+03   -0.31694E-07   -0.21486E-07  3520   0.288E-03
   1 F= -.62733815E+03 E0= -.62733815E+03  d E =-.154314-113  mag=    -1.0000
  in kB      -1.08298    -0.42521    -0.99748     0.32224     0.28313    -1.24126
  largest force 3.2 meV/Å
point 10
DAV:  14    -0.627338149061E+03   -0.97498E-09   -0.25145E-09  3456   0.359E-04
   1 F= -.62733815E+03 E0= -.62733815E+03  d E =-.160566-113  mag=    -1.0000
  in kB      -1.08656    -0.42856    -1.00076     0.32225     0.28306    -1.24128
  largest force 3.1 meV/Å
```

The last point's cell, positions and forces are:

```
  volume of cell :     1004.98
      direct lattice vectors                 reciprocal lattice vectors
    -1.979259700-10.236912000 -0.015491200    -0.000257314 -0.097696231  0.039829517
   -10.414394900 -0.002757600 -0.074045000    -0.096173960  0.018563269  0.020830644
    -2.788264100 -3.844260100 -9.447445200     0.000754192  0.000014704 -0.106077293

 POSITION                                       TOTAL-FORCE (eV/Angst)
 -----------------------------------------------------------------------------------
     -9.61942     -1.33818     -3.03666         0.000124      0.000760      0.000362
     -8.98301    -10.78293     -9.34131         0.000760      0.001219      0.001002
     -9.39791     -8.81223     -2.60403         0.001466      0.000122     -0.000445
     -8.54250    -10.18584     -5.73345        -0.000583     -0.001247      0.000818
    -11.34789    -12.03370     -6.59915        -0.000097     -0.000067     -0.000122
     -3.79672     -9.84912     -0.23136         0.000449     -0.000049     -0.000210
     -3.19498     -8.67026     -1.74290        -0.000360      0.000188      0.000079
     -3.51241    -10.03298     -5.25352        -0.000441     -0.000882      0.000448
     -8.75084     -4.89534     -2.07610        -0.000610     -0.000092     -0.000384
    -12.28858     -7.16128     -4.06866        -0.000082     -0.000213      0.000095
    -11.61976     -8.46728     -7.52744        -0.000528      0.000817     -0.000168
    -13.68411    -10.89374     -9.41450         0.001349     -0.000711     -0.000640
     -6.84164     -7.83868     -3.55261        -0.001055      0.000628     -0.000961
     -5.27633     -7.01543     -4.52975         0.000038      0.000543      0.001154
     -6.10748     -8.61953     -7.82196        -0.001022      0.000943     -0.000204
    -11.76757     -3.58690     -4.50613         0.000198     -0.000144      0.000212
     -5.78280     -5.08100     -7.43884        -0.000268     -0.001636      0.001525
     -1.00846     -3.14897     -0.53920         0.000812     -0.000307      0.001494
     -3.63208     -5.05793     -1.87131         0.001025     -0.000078      0.000079
     -9.83761     -5.49214     -6.86296         0.000826     -0.000965      0.000777
     -8.75043     -6.55437     -5.52581        -0.000270      0.000104     -0.000977
     -6.33377     -3.41740     -0.38518         0.000380      0.000194     -0.000373
     -5.93741    -12.34147     -6.46990        -0.000566     -0.000078      0.000023
     -5.22553     -0.03967     -0.11506        -0.000913      0.001383     -0.000579
     -3.96940     -1.68046     -2.87937         0.000205     -0.000275     -0.000260
     -6.80462     -3.29140     -4.54866        -0.000271     -0.000372      0.000200
     -3.40788     -5.72894     -6.57586         0.001029      0.001538     -0.002518
    -11.48461     -4.41212     -9.09090        -0.001102     -0.000984     -0.000567
    -11.32653    -10.80296     -9.47839        -0.001231     -0.000735      0.000284
     -3.64635     -8.61387     -7.71843         0.000427      0.000584     -0.000518
    -10.58181     -5.90266     -3.06195         0.000016     -0.000523      0.000507
     -8.61592    -12.43866     -6.91283         0.000435     -0.000022      0.000111
    -11.40286     -9.87445     -4.98953        -0.000194      0.000226     -0.000305
     -3.59707     -2.90742     -0.35940        -0.000491     -0.000355      0.000217
     -3.84086     -3.85381     -4.40383         0.000159      0.000142     -0.000791
     -7.16627     -1.06302     -1.50606         0.000386      0.000345      0.000633
 -----------------------------------------------------------------------------------
    total drift:                               -0.008219      0.005138     -0.001773
```

Strain 5 reversed is ε₅ = −1.5%.

```
point 1
DAV:  22    -0.627328026947E+03   -0.13490E-05   -0.28019E-06  4120   0.805E-03
   1 F= -.62732803E+03 E0= -.62732803E+03  d E =-.761118-126  mag=    -1.0000
  in kB       0.37574    -0.07938    -0.32217    -0.25467    -0.07045     3.36931
  largest force 190.5 meV/Å
point 2
DAV:  11    -0.627336824372E+03    0.11187E-05   -0.12676E-05  7200   0.157E-02
   1 F= -.62733682E+03 E0= -.62733682E+03  d E =-.360251E-99  mag=    -1.0000
  in kB       0.11855    -0.39274     0.21144    -0.28517    -0.24745     1.14296
  largest force 56.5 meV/Å
point 3
DAV:  12    -0.627326511780E+03    0.15781E-05   -0.15448E-05  8648   0.187E-02
   1 F= -.62732651E+03 E0= -.62732651E+03  d E =-.497087-115  mag=    -1.0000
  in kB       1.07644    -0.80052     0.05715    -0.51522    -0.50531     0.60591
  largest force 201.8 meV/Å
point 4
DAV:  11    -0.627338045159E+03    0.11444E-05   -0.77751E-06  6600   0.135E-02
   1 F= -.62733805E+03 E0= -.62733805E+03  d E =-.361400-116  mag=    -1.0000
  in kB       0.26220    -0.46603     0.12535    -0.30276    -0.26943     1.22444
  largest force 15.8 meV/Å
point 5
DAV:  14    -0.627337570160E+03    0.47942E-06   -0.80358E-06  5616   0.186E-02
   1 F= -.62733757E+03 E0= -.62733757E+03  d E =-.526222-113  mag=    -1.0000
  in kB       0.24022    -0.51222     0.10019    -0.29801    -0.29428     1.29268
  largest force 19.8 meV/Å
point 6
DAV:  14    -0.627338016715E+03    0.14082E-05   -0.26356E-06  4368   0.103E-02
   1 F= -.62733802E+03 E0= -.62733802E+03  d E =-.294982-110  mag=    -1.0000
  in kB       0.23616    -0.49745     0.10780    -0.30303    -0.27367     1.24745
  largest force 5.6 meV/Å
point 7
DAV:  14    -0.627337984739E+03   -0.76907E-08   -0.10542E-07  3512   0.221E-03
   1 F= -.62733798E+03 E0= -.62733798E+03  d E =-.211243-109  mag=    -1.0000
  in kB       0.24917    -0.51171     0.07808    -0.30529    -0.28744     1.24409
  largest force 10.1 meV/Å
point 8
DAV:  14    -0.627338037017E+03    0.59663E-08   -0.31397E-07  3464   0.416E-03
   1 F= -.62733804E+03 E0= -.62733804E+03  d E =-.225403-108  mag=    -1.0000
  in kB       0.25152    -0.50750     0.08395    -0.30313    -0.28810     1.23869
  largest force 6.6 meV/Å
point 9
DAV:  22    -0.627338017299E+03   -0.11372E-05   -0.28210E-06  4208   0.802E-03
   1 F= -.62733802E+03 E0= -.62733802E+03  d E =-.558652-127  mag=    -1.0000
  in kB       0.20656    -0.52472     0.07855    -0.30274    -0.27418     1.24750
  largest force 7.6 meV/Å
point 10
DAV:  14    -0.627337776976E+03    0.50671E-06   -0.13434E-06  3808   0.881E-03
   1 F= -.62733778E+03 E0= -.62733778E+03  d E =-.299816-117  mag=    -1.0000
  in kB       0.33536    -0.56220     0.00791    -0.34469    -0.30116     1.25868
  largest force 33.2 meV/Å
point 11
DAV:  14    -0.627338058817E+03    0.30149E-06   -0.14194E-06  3768   0.878E-03
   1 F= -.62733806E+03 E0= -.62733806E+03  d E =-.654570-115  mag=    -1.0000
  in kB       0.21771    -0.50776     0.07652    -0.30537    -0.27713     1.23156
  largest force 4.2 meV/Å
point 12
DAV:  14    -0.627338072706E+03    0.18544E-06   -0.55694E-06  5496   0.103E-02
   1 F= -.62733807E+03 E0= -.62733807E+03  d E =-.719613-113  mag=    -1.0000
  in kB       0.23944    -0.53523     0.03728    -0.31428    -0.28000     1.22298
  largest force 6.3 meV/Å
point 13
DAV:  14    -0.627337927137E+03   -0.12060E-06   -0.18062E-06  3712   0.847E-03
   1 F= -.62733793E+03 E0= -.62733793E+03  d E =-.138614-111  mag=    -1.0000
  in kB       0.28333    -0.55913    -0.00502    -0.32106    -0.27276     1.20864
  largest force 9.9 meV/Å
point 14
DAV:  14    -0.627338077217E+03    0.13465E-06   -0.79380E-07  3624   0.810E-03
   1 F= -.62733808E+03 E0= -.62733808E+03  d E =-.172064-109  mag=    -1.0000
  in kB       0.25107    -0.53275     0.03852    -0.31574    -0.27539     1.22575
  largest force 3.4 meV/Å
point 15
DAV:  14    -0.627338077245E+03   -0.15061E-08   -0.22966E-09  3456   0.344E-04
   1 F= -.62733808E+03 E0= -.62733808E+03  d E =-.500741-108  mag=    -1.0000
  in kB       0.26016    -0.52449     0.04731    -0.31551    -0.27577     1.22597
  largest force 1.7 meV/Å
```

The last point's cell, positions and forces are:

```
  volume of cell :     1004.98
      direct lattice vectors                 reciprocal lattice vectors
    -1.979249900-10.236912000  0.014197600     0.000340134 -0.097696231  0.039830138
   -10.414455900 -0.002757600  0.082171400    -0.095872302  0.018563268  0.019390297
    -2.646858100 -3.844260100 -9.406681800    -0.000836972  0.000014704 -0.106077914

 POSITION                                       TOTAL-FORCE (eV/Angst)
 -----------------------------------------------------------------------------------
     -9.57833     -1.33925     -2.91804        -0.000748      0.000444      0.000097
     -8.83161    -10.77142     -9.18195        -0.000488     -0.000027     -0.000281
     -9.33758     -8.82083     -2.47077        -0.000051     -0.000384     -0.000774
     -8.45828    -10.20183     -5.58511         0.000037      0.000042      0.000042
    -11.27928    -12.02033     -6.45024         0.000113     -0.000400      0.000194
     -3.80151     -9.87019     -0.17859        -0.000308     -0.000114      0.000172
     -3.19003     -8.71151     -1.69948         0.000137      0.000043      0.000031
     -3.41862    -10.01397     -5.26212        -0.000072     -0.000205     -0.000094
     -8.69248     -4.87136     -1.94540        -0.000605     -0.000537     -0.000130
    -12.23488     -7.19353     -3.86179        -0.000569     -0.001148      0.000872
    -11.46263     -8.46168     -7.34574         0.000192      0.000284     -0.000101
    -13.53560    -10.86719     -9.26760        -0.000417      0.001119      0.001233
     -6.75095     -7.84383     -3.43364         0.000688      0.000294     -0.000266
     -5.21047     -7.03459     -4.45421         0.000706      0.000523     -0.000949
     -5.98872     -8.62351     -7.75675         0.000414      0.000085     -0.000270
    -11.71845     -3.58665     -4.29272         0.000150     -0.001146      0.000553
     -5.67803     -5.08529     -7.34895        -0.001432      0.000291     -0.000488
     -0.98290     -3.16438     -0.50667         0.000120      0.000225     -0.000538
     -3.63668     -5.06083     -1.82698         0.000306     -0.000039      0.000467
     -9.74740     -5.46021     -6.69908         0.000145     -0.000173      0.000434
     -8.68070     -6.55129     -5.36918        -0.000510      0.000204     -0.000181
     -6.30295     -3.40374     -0.23268        -0.000093      0.000049     -0.000304
     -5.87673    -12.34185     -6.38249         0.000354     -0.000305      0.000109
     -5.21635     -0.02596     -0.01404        -0.000711      0.000447     -0.001169
     -3.94783     -1.68051     -2.83268         0.000130      0.000214     -0.000282
     -6.74864     -3.31755     -4.45173        -0.000362     -0.000035     -0.000142
     -3.31071     -5.76138     -6.49482         0.001484      0.000254      0.000576
    -11.34733     -4.38244     -8.94591         0.000038     -0.000052      0.000020
    -11.17693    -10.77270     -9.31425         0.000466      0.000189      0.000197
     -3.50945     -8.61926     -7.68626        -0.000207      0.000522      0.001026
    -10.53005     -5.88895     -2.91263         0.000304      0.000427      0.000464
     -8.55598    -12.44899     -6.78416         0.000237     -0.000757     -0.000171
    -11.29784     -9.85884     -4.83462         0.000535     -0.000080     -0.000284
     -3.58413     -2.90675     -0.30831        -0.000184      0.000364      0.000256
     -3.79736     -3.85929     -4.34770         0.000144     -0.000650     -0.000251
     -7.16432     -1.06424     -1.38819         0.000057      0.000034     -0.000069
 -----------------------------------------------------------------------------------
    total drift:                               -0.006810     -0.005121      0.002567
```

Strain 6 is ε₆ = 1.5%.

```
point 1
DAV:  22    -0.627332480752E+03   -0.10740E-05   -0.26999E-06  4104   0.809E-03
   1 F= -.62733248E+03 E0= -.62733248E+03  d E =-.120665E-13  mag=    -1.0000
  in kB      -1.08240    -0.54209    -0.48100    -2.42974    -0.04671     0.28728
  largest force 160.7 meV/Å
point 2
DAV:  11    -0.627338361323E+03   -0.47635E-06   -0.96221E-06  6472   0.122E-02
   1 F= -.62733836E+03 E0= -.62733836E+03  d E =-.264376E-69  mag=    -1.0000
  in kB      -0.39160    -0.05502    -0.29270    -0.73167     0.09207     0.28196
  largest force 74.6 meV/Å
point 3
DAV:  12    -0.627326098199E+03    0.15823E-05   -0.16577E-05  8680   0.186E-02
   1 F= -.62732610E+03 E0= -.62732610E+03  d E =-.386913-124  mag=    -1.0000
  in kB       1.19753    -0.14354    -0.53342    -0.16563    -0.18867     0.55162
  largest force 229.9 meV/Å
point 4
DAV:  11    -0.627339820978E+03   -0.75171E-06   -0.11220E-05  7032   0.144E-02
   1 F= -.62733982E+03 E0= -.62733982E+03  d E =-.833550-117  mag=    -1.0000
  in kB      -0.23325    -0.14973    -0.37160    -0.88538    -0.02757     0.29807
  largest force 9.1 meV/Å
point 5
DAV:  14    -0.627339752807E+03   -0.21122E-07   -0.79047E-06  6344   0.180E-02
   1 F= -.62733975E+03 E0= -.62733975E+03  d E =-.737215-114  mag=    -1.0000
  in kB      -0.16031    -0.16864    -0.35468    -0.92112    -0.02019     0.30976
  largest force 12.9 meV/Å
point 6
DAV:  14    -0.627339890441E+03    0.21968E-06   -0.11962E-06  3720   0.924E-03
   1 F= -.62733989E+03 E0= -.62733989E+03  d E =-.145901-112  mag=    -1.0000
  in kB      -0.15305    -0.14552    -0.34549    -0.87671    -0.01838     0.30743
  largest force 3.1 meV/Å
point 7
DAV:  14    -0.627339893638E+03    0.78425E-06   -0.20326E-06  3840   0.132E-02
   1 F= -.62733989E+03 E0= -.62733989E+03  d E =-.404166-111  mag=    -1.0000
  in kB      -0.08985    -0.06007    -0.28882    -0.84550    -0.02939     0.31919
  largest force 8.9 meV/Å
point 8
DAV:  14    -0.627339694173E+03    0.10346E-07   -0.22056E-06  4128   0.866E-03
   1 F= -.62733969E+03 E0= -.62733969E+03  d E =-.144054-110  mag=    -1.0000
  in kB      -0.20531    -0.16544    -0.43160    -0.80402    -0.03851     0.32679
  largest force 7.0 meV/Å
point 9
DAV:  14    -0.627339882029E+03    0.86529E-06   -0.32314E-06  4296   0.112E-02
   1 F= -.62733988E+03 E0= -.62733988E+03  d E =-.126247-109  mag=    -1.0000
  in kB      -0.04984    -0.03090    -0.26413    -0.84343    -0.02637     0.31770
  largest force 4.3 meV/Å
point 10
DAV:  14    -0.627339883301E+03   -0.23356E-08   -0.36303E-09  3456   0.397E-04
   1 F= -.62733988E+03 E0= -.62733988E+03  d E =-.176986-109  mag=    -1.0000
  in kB      -0.16420    -0.14430    -0.37637    -0.84386    -0.02713     0.31874
  largest force 2.5 meV/Å
point 11
DAV:  14    -0.627339883321E+03   -0.36380E-09   -0.19487E-09  3420   0.355E-04
   1 F= -.62733988E+03 E0= -.62733988E+03  d E =-.178904-109  mag=    -1.0000
  in kB      -0.16531    -0.14552    -0.37758    -0.84384    -0.02712     0.31876
  largest force 2.5 meV/Å
```

The last point's cell, positions and forces are:

```
  volume of cell :     1004.98
      direct lattice vectors                 reciprocal lattice vectors
    -2.056031600-10.251756400 -0.000646800     0.000774173 -0.097702037  0.039827587
   -10.414446100 -0.080865800  0.004063200    -0.096162363  0.019284486  0.020109340
    -2.746393100 -3.864641800 -9.427063500    -0.000041500  0.000015015 -0.106071636

 POSITION                                       TOTAL-FORCE (eV/Angst)
 -----------------------------------------------------------------------------------
     -9.60318     -1.40947     -2.97270        -0.000142     -0.001202     -0.000360
     -8.97725    -10.86052     -9.28001        -0.000744     -0.000022     -0.000083
     -9.42763     -8.89501     -2.55693        -0.001108     -0.000374      0.000130
     -8.58345    -10.25162     -5.68250         0.000227      0.000929     -0.000666
    -11.39084    -12.11543     -6.52575        -0.000271      0.000614      0.000947
     -3.88863     -9.88817     -0.20744        -0.000178     -0.000187      0.000644
     -3.26699     -8.70320     -1.70468         0.000160     -0.000332      0.000327
     -3.54123    -10.03839     -5.25912         0.000392     -0.000023     -0.000446
     -8.75879     -4.96248     -2.02345         0.000064     -0.000435      0.000777
    -12.31538     -7.26825     -3.95039        -0.000184      0.000454      0.000083
    -11.60210     -8.56374     -7.43652         0.001425     -0.000172      0.000413
    -13.67900    -10.97725     -9.34658        -0.001522      0.000866      0.001736
     -6.85290     -7.89720     -3.50702         0.000790      0.000202      0.000073
     -5.30195     -7.05264     -4.48310         0.000810      0.000146     -0.000347
     -6.11816     -8.65715     -7.77607         0.001103     -0.001242     -0.000729
    -11.75431     -3.66844     -4.38386        -0.000515     -0.000596     -0.000157
     -5.75526     -5.12474     -7.39556         0.000681      0.000168      0.000175
     -1.02744     -3.16269     -0.50795         0.000431     -0.000771     -0.001136
     -3.64488     -5.08282     -1.83735        -0.001316     -0.000071     -0.000095
     -9.87485     -5.55530     -6.80001        -0.000213      0.000206     -0.000122
     -8.78062     -6.61107     -5.46237        -0.000302      0.000268      0.000384
     -6.34832     -3.46936     -0.31517        -0.000272      0.000070      0.000288
     -5.98525    -12.39647     -6.42726         0.000034      0.001196      0.000534
     -5.24444     -0.08316     -0.04198         0.000160      0.000307     -0.001104
     -3.98849     -1.70342     -2.84851         0.000852     -0.000144     -0.000724
     -6.77883     -3.34419     -4.50180        -0.000694      0.001146      0.000906
     -3.39010     -5.77957     -6.52055        -0.001377      0.000687      0.000278
    -11.47543     -4.46657     -9.02440         0.000904     -0.000254     -0.000516
    -11.32189    -10.87691     -9.40695         0.001011      0.000144     -0.000955
     -3.64357     -8.64167     -7.69748        -0.000144     -0.000753      0.000571
    -10.59763     -5.98268     -2.98900         0.000707      0.000041     -0.001167
     -8.66272    -12.50932     -6.86004         0.000297     -0.000646      0.000561
    -11.42365     -9.95378     -4.91573         0.000671     -0.000108      0.001311
     -3.62698     -2.93132     -0.32133         0.001042     -0.000605     -0.000721
     -3.83036     -3.87963     -4.36516        -0.002355     -0.000187     -0.000197
     -7.18423     -1.11624     -1.44451        -0.000422      0.000680     -0.000613
 -----------------------------------------------------------------------------------
    total drift:                                0.004207     -0.004919      0.000954
```

Strain 6 reversed is ε₆ = −1.5%.

```
point 1
DAV:  20    -0.627332047194E+03    0.16956E-05   -0.21830E-06  4176   0.772E-03
   1 F= -.62733205E+03 E0= -.62733205E+03  d E =-.201166E-15  mag=    -0.9999
  in kB       0.06777    -0.55789    -0.56112     2.47744     0.09106    -0.26446
  largest force 160.5 meV/Å
point 2
DAV:  11    -0.627333842959E+03   -0.63986E-06   -0.10854E-05  6888   0.127E-02
   1 F= -.62733384E+03 E0= -.62733384E+03  d E =-.159878-148  mag=    -1.0000
  in kB      -0.18635    -1.00125    -0.77829     0.60560    -0.09476    -0.20487
  largest force 164.3 meV/Å
point 3
DAV:  15    -0.627299826763E+03   -0.47311E-06   -0.32955E-06  4904   0.996E-03
   1 F= -.62729983E+03 E0= -.62729983E+03  d E =-.130143E-10  mag=    -1.0000
  in kB      -3.04222    -1.29145    -0.76485    -1.43533     0.18448    -0.62177
  largest force 321.1 meV/Å
point 4
DAV:  13    -0.627339050451E+03   -0.82681E-06   -0.17585E-05  7720   0.206E-02
   1 F= -.62733905E+03 E0= -.62733905E+03  d E =-.128702-129  mag=    -1.0000
  in kB      -0.66830    -0.94925    -0.77994     0.80149    -0.00855    -0.28982
  largest force 23.9 meV/Å
point 5
DAV:  14    -0.627339250037E+03    0.12836E-06   -0.76357E-07  3840   0.722E-03
   1 F= -.62733925E+03 E0= -.62733925E+03  d E =-.506235-119  mag=    -1.0000
  in kB      -0.73473    -0.72671    -0.46359     0.83591     0.08613    -0.36718
  largest force 23.9 meV/Å
point 6
DAV:  14    -0.627339737032E+03   -0.11438E-07   -0.12689E-07  3584   0.251E-03
   1 F= -.62733974E+03 E0= -.62733974E+03  d E =-.106638-113  mag=    -1.0000
  in kB      -0.71393    -0.81230    -0.58289     0.82906     0.06329    -0.33653
  largest force 3.8 meV/Å
point 7
DAV:  14    -0.627339757951E+03    0.46719E-07   -0.11540E-07  3584   0.342E-03
   1 F= -.62733976E+03 E0= -.62733976E+03  d E =-.110250-113  mag=    -1.0000
  in kB      -0.68986    -0.82914    -0.59794     0.83934     0.04480    -0.29980
  largest force 3.0 meV/Å
point 8
DAV:  14    -0.627339764329E+03   -0.48705E-07   -0.33985E-07  3456   0.326E-03
   1 F= -.62733976E+03 E0= -.62733976E+03  d E =-.146089-113  mag=    -1.0000
  in kB      -0.70255    -0.81908    -0.58709     0.84163     0.05493    -0.31248
  largest force 3.6 meV/Å
point 9
DAV:  14    -0.627339764190E+03   -0.53937E-07   -0.42094E-07  3456   0.407E-03
   1 F= -.62733976E+03 E0= -.62733976E+03  d E =-.251775-113  mag=    -1.0000
  in kB      -0.69372    -0.82670    -0.59169     0.84901     0.04632    -0.31354
  largest force 3.9 meV/Å
point 10
DAV:  14    -0.627339764068E+03   -0.16007E-09   -0.18723E-09  3420   0.308E-04
   1 F= -.62733976E+03 E0= -.62733976E+03  d E =-.330963-113  mag=    -1.0000
  in kB      -0.69394    -0.82766    -0.59226     0.84888     0.04641    -0.31372
  largest force 1.3 meV/Å
```

The last point's cell, positions and forces are:

```
  volume of cell :     1004.98
      direct lattice vectors                 reciprocal lattice vectors
    -1.902478000-10.222067600 -0.000646800    -0.000691353 -0.097701416  0.039827587
   -10.414404700  0.075350600  0.004063200    -0.095883899  0.017844140  0.020109338
    -2.688729100 -3.823878400 -9.427063500    -0.000041280  0.000014394 -0.106071636

 POSITION                                       TOTAL-FORCE (eV/Angst)
 -----------------------------------------------------------------------------------
     -9.59396     -1.26280     -2.98133        -0.000010     -0.000251     -0.000019
     -8.84010    -10.69320     -9.24218         0.000697     -0.000143     -0.000037
     -9.30150     -8.73599     -2.51700        -0.000139     -0.000006     -0.000133
     -8.41558    -10.13837     -5.63558        -0.000076     -0.000202     -0.000030
    -11.23548    -11.94169     -6.52343         0.000021      0.000160     -0.000061
     -3.71107     -9.83392     -0.20067        -0.000062      0.000063     -0.000077
     -3.12380     -8.68026     -1.73606        -0.000167      0.000129     -0.000181
     -3.38908    -10.00974     -5.25911        -0.000345     -0.000341     -0.000059
     -8.68803     -4.80575     -1.99710         0.000248      0.000189     -0.000062
    -12.21082     -7.09146     -3.97796        -0.000213      0.000283     -0.000407
    -11.48189     -8.36593     -7.43992        -0.000257     -0.000189      0.000082
    -13.54366    -10.78486     -9.33525         0.000648     -0.000641     -0.000271
     -6.74268     -7.78104     -3.48253        -0.000335     -0.000125      0.000208
     -5.18443     -6.99353     -4.49887        -0.000012     -0.000221     -0.000149
     -5.97986     -8.58316     -7.80114        -0.000342     -0.000340      0.000116
    -11.72748     -3.50516     -4.41043         0.000081     -0.000017     -0.000154
     -5.70439     -5.04368     -7.38886         0.000151     -0.000383     -0.000209
     -0.96216     -3.14834     -0.53509         0.000009     -0.000092      0.000119
     -3.61809     -5.03414     -1.85970         0.000165     -0.000078      0.000086
     -9.71800     -5.39695     -6.76404        -0.000002     -0.000808      0.000221
     -8.65620     -6.49321     -5.43534        -0.000386     -0.000100     -0.000255
     -6.28677     -3.35232     -0.30683        -0.000129      0.000024     -0.000312
     -5.82682    -12.28785     -6.42644         0.000025      0.000172      0.000064
     -7.10002    -10.20568     -0.08546        -0.000002      0.000110     -0.000158
     -3.92643     -1.65599     -2.86351         0.000171     -0.000068      0.000167
     -6.77079     -3.26494     -4.49840         0.000051      0.000048      0.000077
     -3.32305     -5.70581     -6.55231         0.000088      0.000033     -0.000459
    -11.35862     -4.32903     -9.01494        -0.000197     -0.000016     -0.000040
    -11.18423    -10.70260     -9.38630        -0.000610      0.000985      0.000643
     -3.51401     -8.58996     -7.70837         0.000957      0.000320      0.000688
    -10.51705     -5.81386     -2.98223        -0.000042      0.000755      0.000344
     -8.50663    -12.38016     -6.83753        -0.000040      0.000340      0.000077
    -11.27663     -9.77996     -4.91364         0.000205      0.000214      0.000118
     -3.55293     -2.88000     -0.34580         0.000135     -0.000023     -0.000106
     -3.80326     -3.83284     -4.38578        -0.000208      0.000222      0.000189
     -7.14539     -1.01031     -1.45075        -0.000080     -0.000003     -0.000022
 -----------------------------------------------------------------------------------
    total drift:                               -0.004417      0.003557     -0.002326
```

### From the stresses to their changes

With a finite basis, VASP's normal stresses carry an offset, which its energies don't, and which falls as one over the volume. It can be read from any strain that changes the volume, provided that both its cells settled and stayed in the same state. Between the two signs, Simpson's rule gives the work per volume as (σ₊ + 4σ₀ + σ₋)·ε/3, and the excess of that over the rise in energy per volume, divided by the change in relative volume, is the offset.

| strain | work (MPa) | rise in energy (MPa) | change in relative volume | offset (GPa) |
| --- | --- | --- | --- | --- |
| 1 | 0.92 | -0.13 | 0.020 | 0.052 |
| 2 | 0.96 | -0.03 | 0.020 | 0.049 |
| 3 | 0.97 | -0.04 | 0.020 | 0.050 |

Their median, 0.050 GPa, times the unstrained volume over the cell's own, is taken off every normal stress from here on. The values span 0.003 GPa. That leaves the unstrained cell with a stress of 0.001 0.002 0.001 -0.001 0.001 -0.001 GPa.

Strain 1. Less the offset, the relaxed stress is 0.203 0.102 0.104 -0.018 0.041 -0.018 GPa, and the opposite strain's -0.232 -0.117 -0.121 0.018 -0.047 0.018. Half their difference is 0.217 0.110 0.113 -0.018 0.044 -0.018 GPa. From the first points, with the atoms clamped, it is 1.071 0.274 0.330 -0.040 0.057 0.040 GPa. The atoms relaxed away from where the strain put them. Taking half the difference between the two signs, the root mean square and the largest shift of each element are, in mÅ: Cl 23.0 and 40.8; Hg 13.4 and 17.9; Bi 13.1 and 16.9.

Strain 2. Less the offset, the relaxed stress is 0.103 0.176 0.089 0.017 -0.002 -0.022 GPa, and the opposite strain's -0.119 -0.198 -0.102 -0.019 0.003 0.022. Half their difference is 0.111 0.187 0.095 0.018 -0.003 -0.022 GPa. From the first points, with the atoms clamped, it is 0.271 0.581 0.347 -0.006 0.029 0.000 GPa. The atoms relaxed away from where the strain put them. Taking half the difference between the two signs, the root mean square and the largest shift of each element are, in mÅ: Cl 18.9 and 36.0; Hg 25.4 and 34.2; Bi 12.7 and 19.0.

Strain 3. Less the offset, the relaxed stress is 0.102 0.091 0.198 -0.006 0.035 -0.008 GPa, and the opposite strain's -0.123 -0.102 -0.213 0.002 -0.036 0.007. Half their difference is 0.112 0.096 0.206 -0.004 0.035 -0.007 GPa. From the first points, with the atoms clamped, it is 0.328 0.347 0.651 -0.102 0.012 -0.002 GPa. The atoms relaxed away from where the strain put them. Taking half the difference between the two signs, the root mean square and the largest shift of each element are, in mÅ: Cl 18.6 and 34.4; Hg 18.6 and 26.0; Bi 17.0 and 23.1.

Strain 4. Less the offset, the relaxed stress is -0.037 0.030 -0.010 0.125 -0.028 -0.001 GPa, and the opposite strain's 0.019 -0.032 0.001 -0.128 0.027 -0.006. Half their difference is -0.028 0.031 -0.005 0.127 -0.028 0.003 GPa. From the first points, with the atoms clamped, it is -0.062 -0.011 -0.155 0.454 -0.006 0.007 GPa. The atoms relaxed away from where the strain put them. Taking half the difference between the two signs, the root mean square and the largest shift of each element are, in mÅ: Cl 21.3 and 36.4; Hg 10.1 and 15.2; Bi 11.5 and 14.4.

Strain 5. Less the offset, the relaxed stress is 0.059 -0.007 0.050 -0.028 0.124 -0.032 GPa, and the opposite strain's -0.076 0.002 -0.055 0.028 -0.123 0.032. Half their difference is 0.067 -0.005 0.052 -0.028 0.123 -0.032 GPa. From the first points, with the atoms clamped, it is 0.087 0.045 0.020 -0.007 0.337 -0.028 GPa. The atoms relaxed away from where the strain put them. Taking half the difference between the two signs, the root mean square and the largest shift of each element are, in mÅ: Cl 19.1 and 32.6; Hg 13.8 and 15.9; Bi 15.0 and 22.0.

Strain 6. Less the offset, the relaxed stress is -0.034 -0.036 -0.012 0.003 -0.032 0.084 GPa, and the opposite strain's 0.019 0.033 0.009 -0.005 0.031 -0.085. Half their difference is -0.026 -0.034 -0.011 0.004 -0.032 0.085 GPa. From the first points, with the atoms clamped, it is 0.058 -0.001 -0.004 0.007 -0.028 0.245 GPa. The atoms relaxed away from where the strain put them. Taking half the difference between the two signs, the root mean square and the largest shift of each element are, in mÅ: Cl 21.0 and 41.9; Hg 10.7 and 16.1; Bi 15.9 and 19.6.

### Checks

The energies give a second estimate of each strain's stiffness, ε·Cε/|ε|², which owes nothing to the stresses. It can be much noisier, since the number of plane waves changes in steps with the cell, and so is only a check against gross errors. The sag is the work done on a cell, by the trapezoid rule, less its rise in energy, as a mean over the two signs. It is near zero if the response is linear, and large if the atoms or electrons fell into another state.

| strain | stiffness from the stresses (GPa) | from the energies (GPa) | mean sag (meV/atom) | largest shift of an atom (mÅ) | largest stress that the fit misses (GPa) |
| --- | --- | --- | --- | --- | --- |
| 1 | 21.7 | 21.9 | -0.002 | 42.6 | 0.001 |
| 2 | 18.7 | 19.2 | -0.004 | 38.8 | 0.001 |
| 3 | 20.6 | 20.3 | 0.003 | 35.4 | 0.001 |
| 4 | 8.5 | 8.3 | 0.003 | 38.6 | 0.001 |
| 5 | 8.2 | 8.1 | 0.002 | 34.0 | 0.000 |
| 6 | 5.6 | 5.7 | -0.001 | 43.2 | 0.001 |

To test the k-mesh, strain 1's relaxed cells were calculated again on a 3×3×3 mesh, without relaxing further. Less the offset, the stress came out, in GPa, as:

```
strain 1          0.2036 0.1028 0.1050 -0.0182 0.0416 -0.0176
strain 1 reversed -0.2312 -0.1161 -0.1205 0.0183 -0.0474 0.0179
```

Divided by the strain's smallest component, 1%, the change in half their difference moves a constant by at most 0.01 GPa.

To test the strain's size, strain 6 was repeated at half of it.

For ε₆ = 0.75%, the points were:

```
point 1
DAV:  22    -0.627341047036E+03   -0.99790E-06   -0.27284E-06  4152   0.798E-03
   1 F= -.62734105E+03 E0= -.62734105E+03  d E =-.115977-111  mag=    -1.0000
  in kB      -0.82944    -0.55864    -0.53044    -1.21189    -0.02395     0.13535
  largest force 82.5 meV/Å
point 2
DAV:  11    -0.627342550588E+03    0.26450E-06   -0.22288E-06  4192   0.823E-03
   1 F= -.62734255E+03 E0= -.62734255E+03  d E =-.128094E-96  mag=    -1.0000
  in kB      -0.46818    -0.29289    -0.41118    -0.35953     0.03869     0.13460
  largest force 38.5 meV/Å
point 3
DAV:  12    -0.627338884501E+03    0.80636E-06   -0.13450E-05  8288   0.143E-02
   1 F= -.62733888E+03 E0= -.62733888E+03  d E =-.318164-131  mag=    -1.0000
  in kB       0.37762    -0.35451    -0.54497    -0.07298    -0.09700     0.26794
  largest force 116.3 meV/Å
point 4
DAV:  11    -0.627342910375E+03   -0.73756E-07   -0.33450E-06  4744   0.880E-03
   1 F= -.62734291E+03 E0= -.62734291E+03  d E =-.847939-124  mag=    -1.0000
  in kB      -0.36432    -0.32297    -0.43080    -0.43011     0.00778     0.13768
  largest force 6.2 meV/Å
point 5
DAV:  14    -0.627342869363E+03    0.21551E-07   -0.26364E-07  3624   0.383E-03
   1 F= -.62734287E+03 E0= -.62734287E+03  d E =-.104575-116  mag=    -1.0000
  in kB      -0.31971    -0.35319    -0.45921    -0.45200    -0.01946     0.16062
  largest force 8.7 meV/Å
point 6
DAV:  14    -0.627342921842E+03   -0.36162E-08   -0.27316E-07  3496   0.353E-03
   1 F= -.62734292E+03 E0= -.62734292E+03  d E =-.111813-112  mag=    -1.0000
  in kB      -0.31788    -0.34748    -0.45157    -0.42017    -0.01887     0.15551
  largest force 7.5 meV/Å
point 7
DAV:  14    -0.627342915927E+03   -0.13836E-06   -0.65057E-07  3456   0.423E-03
   1 F= -.62734292E+03 E0= -.62734292E+03  d E =-.178786-110  mag=    -1.0000
  in kB      -0.32960    -0.32606    -0.43725    -0.41253    -0.00935     0.14718
  largest force 2.1 meV/Å
point 8
DAV:  14    -0.627342852314E+03   -0.26424E-06   -0.10566E-06  3512   0.553E-03
   1 F= -.62734285E+03 E0= -.62734285E+03  d E =-.972755-110  mag=    -1.0000
  in kB      -0.37113    -0.29379    -0.42792    -0.41367     0.01406     0.13541
  largest force 6.1 meV/Å
point 9
DAV:  14    -0.627342804952E+03   -0.17862E-07   -0.44623E-07  3600   0.410E-03
   1 F= -.62734280E+03 E0= -.62734280E+03  d E =-.445863-110  mag=    -1.0000
  in kB      -0.39038    -0.26946    -0.40855    -0.42331     0.03109     0.13692
  largest force 4.4 meV/Å
point 10
DAV:  14    -0.627342879059E+03   -0.26973E-06   -0.18128E-07  3456   0.463E-03
   1 F= -.62734288E+03 E0= -.62734288E+03  d E =-.808556-110  mag=    -1.0000
  in kB      -0.37715    -0.31327    -0.43579    -0.42314     0.01505     0.14425
  largest force 2.2 meV/Å
point 11
DAV:  14    -0.627342878682E+03    0.55297E-09   -0.25720E-09  3408   0.387E-04
   1 F= -.62734288E+03 E0= -.62734288E+03  d E =-.865396-110  mag=    -1.0000
  in kB      -0.36038    -0.29955    -0.42231    -0.42168     0.01505     0.14321
  largest force 2.1 meV/Å
```

For ε₆ = −0.75%, the points were:

```
point 1
DAV:  20    -0.627340879641E+03    0.17876E-05   -0.21941E-06  4160   0.790E-03
   1 F= -.62734088E+03 E0= -.62734088E+03  d E =-.381969-107  mag=    -0.9999
  in kB      -0.27985    -0.59097    -0.59488     1.23936     0.04545    -0.13663
  largest force 78.0 meV/Å
point 2
DAV:  11    -0.627341406200E+03   -0.16738E-06   -0.19211E-06  4184   0.699E-03
   1 F= -.62734141E+03 E0= -.62734141E+03  d E =-.611048-119  mag=    -1.0000
  in kB      -0.37514    -0.76270    -0.65067     0.31211    -0.04990    -0.10485
  largest force 77.0 meV/Å
point 3
DAV:  14    -0.627334914113E+03   -0.13792E-05   -0.10796E-05  6984   0.131E-02
   1 F= -.62733491E+03 E0= -.62733491E+03  d E =-.184310E-68  mag=    -1.0000
  in kB      -1.70328    -0.84391    -0.59263    -0.49975     0.09700    -0.29352
  largest force 136.1 meV/Å
point 4
DAV:  13    -0.627342653621E+03    0.24484E-07   -0.55918E-06  5696   0.136E-02
   1 F= -.62734265E+03 E0= -.62734265E+03  d E =-.165962-113  mag=    -1.0000
  in kB      -0.57570    -0.74541    -0.66064     0.42158    -0.00799    -0.13202
  largest force 11.9 meV/Å
point 5
DAV:  14    -0.627342738223E+03   -0.16837E-07   -0.20243E-07  3632   0.320E-03
   1 F= -.62734274E+03 E0= -.62734274E+03  d E =-.322813-113  mag=    -1.0000
  in kB      -0.61340    -0.63173    -0.47968     0.39950     0.04583    -0.18373
  largest force 11.4 meV/Å
point 6
DAV:  14    -0.627342831761E+03   -0.20198E-07   -0.17676E-07  3464   0.273E-03
   1 F= -.62734283E+03 E0= -.62734283E+03  d E =-.480833-113  mag=    -1.0000
  in kB      -0.61128    -0.67198    -0.54208     0.41814     0.03587    -0.16791
  largest force 4.6 meV/Å
point 7
DAV:  14    -0.627342837183E+03   -0.60754E-08   -0.41282E-07  3456   0.510E-03
   1 F= -.62734284E+03 E0= -.62734284E+03  d E =-.928499-113  mag=    -1.0000
  in kB      -0.59898    -0.66741    -0.55248     0.42361     0.02517    -0.15314
  largest force 7.0 meV/Å
point 8
DAV:  14    -0.627342826291E+03   -0.11874E-07   -0.26881E-07  3456   0.367E-03
   1 F= -.62734283E+03 E0= -.62734283E+03  d E =-.276487-112  mag=    -1.0000
  in kB      -0.58633    -0.68770    -0.57098     0.42208     0.01231    -0.14732
  largest force 7.8 meV/Å
point 9
DAV:  14    -0.627342845047E+03    0.16186E-06   -0.39361E-06  4064   0.932E-03
   1 F= -.62734285E+03 E0= -.62734285E+03  d E =-.273197-112  mag=    -1.0000
  in kB      -0.56274    -0.63789    -0.51527     0.42595     0.02870    -0.15884
  largest force 4.1 meV/Å
point 10
DAV:  14    -0.627341104005E+03    0.22349E-06   -0.86487E-07  3808   0.801E-03
   1 F= -.62734110E+03 E0= -.62734110E+03  d E =-.386217-115  mag=    -1.0000
  in kB      -0.75612    -0.57263    -0.38686     0.43458     0.20353    -0.27481
  largest force 23.9 meV/Å
point 11
DAV:  14    -0.627342819856E+03    0.24161E-06   -0.10772E-06  3808   0.925E-03
   1 F= -.62734282E+03 E0= -.62734282E+03  d E =-.856600-113  mag=    -1.0000
  in kB      -0.62162    -0.65940    -0.53497     0.42935     0.04937    -0.16829
  largest force 2.5 meV/Å
point 12
DAV:  14    -0.627342820107E+03   -0.50277E-08   -0.62960E-09  3436   0.542E-04
   1 F= -.62734282E+03 E0= -.62734282E+03  d E =-.110489-112  mag=    -1.0000
  in kB      -0.61551    -0.65475    -0.52911     0.42998     0.04957    -0.16915
  largest force 1.9 meV/Å
```

Less the offset, the relaxed stress is -0.014 -0.020 -0.008 -0.002 -0.014 0.042 GPa, and the opposite strain's 0.011 0.015 0.003 -0.005 0.017 -0.043. Half their difference is -0.013 -0.018 -0.005 0.002 -0.016 0.043 GPa. Doubled, that is -0.026 -0.036 -0.011 0.003 -0.031 0.085 GPa, against the whole strain's -0.026 -0.034 -0.011 0.004 -0.032 0.085. The difference has a part of 0.0001 GPa that is common to the three normal stresses, and at most 0.0013 GPa besides. The first is read as noise in the pressure, which any strain would have, and over a normal strain of 1% it is 0.01 GPa in a constant. The second holds noise as well as any curvature, and over the whole strain's smallest component, 1.5%, it is 0.08 GPa.

### The tensor

A least-squares fit of a tensor with the crystal's symmetry to all these stresses has 15 to spare. It leaves at most 0.14 GPa unexplained in a constant, and a standard deviation of 0.06 GPa. With the atoms relaxed it is, in GPa:

```
    21.7     11.0     11.2     -1.8      4.5     -1.8
    11.0     18.7      9.6      2.0     -0.3     -2.3
    11.2      9.6     20.6     -0.4      3.5     -0.7
    -1.8      2.0     -0.4      8.5     -1.9      0.2
     4.5     -0.3      3.5     -1.9      8.2     -2.1
    -1.8     -2.3     -0.7      0.2     -2.1      5.6
```

With the atoms clamped it is:

```
   107.1     27.2     32.9     -4.1      5.7      3.9
    27.2     58.1     34.7     -0.7      3.0      0.0
    32.9     34.7     65.1    -10.3      1.3     -0.2
    -4.1     -0.7    -10.3     30.3     -0.4      0.5
     5.7      3.0      1.3     -0.4     22.5     -1.9
     3.9      0.0     -0.2      0.5     -1.9     16.4
```

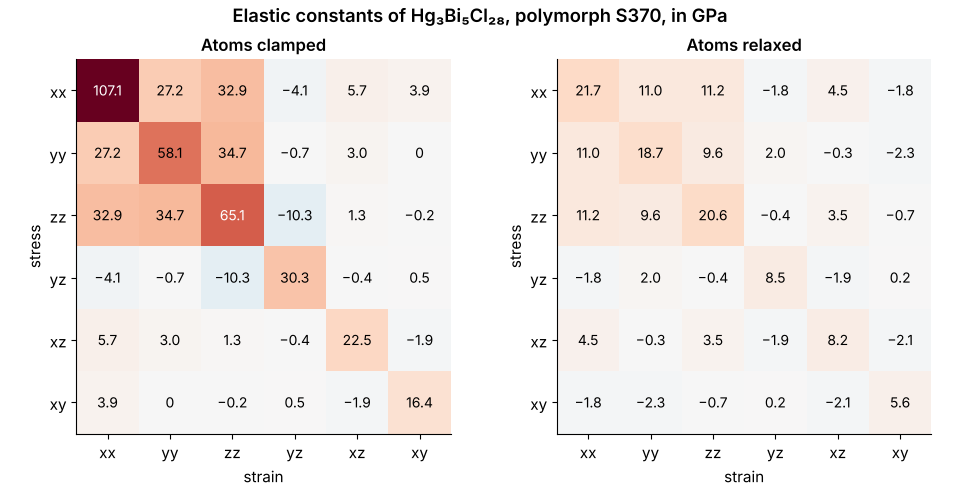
The elastic constants of polymorph S370 in GPa, with the atoms carried along by the strain (left) and after they relax (right). The atoms' own relaxation lowers the six diagonal constants by 63 to 80%.

The error bar of a constant is taken as the root of the summed squares of the fit's scatter, the change with the mesh and the change with the size of the strain, which is √(0.06² + 0.01² + 0.08²) = 0.10 GPa. A constant with an index of 1, 2 or 3 also has the noise in the pressure, which makes √(0.10² + 0.01²) = 0.10 GPa. It covers those alone, as far as the runs here test them. It leaves out the cutoff, the Fourier grids, the limit on forces, the stress left in the unstrained cell, the functional's error and the effect of temperature.

A crystal is mechanically stable if every strain costs energy, which needs all six eigenvalues to be positive in Kelvin's form, where each shear's row and column is multiplied by √2. They are 5.1, 8.8, 11.6, 13.8, 22.2 and 44.1 GPa. It is mechanically stable, since the tensor's least eigenvalue is 5.1 GPa, for a strain in the proportions ε₁ = −0.62, ε₂ = 1, ε₃ = −0.37, ε₄ = −0.25, ε₅ = 1.08, ε₆ = 1.05. This tests uniform strains only. The atoms relax within each strained cell's own size and symmetry, so an unstable vibration need not show.

### A polycrystal's moduli

The compliance is the tensor's inverse. In 1/TPa it is:

```
   88.85   -45.67   -20.66    20.95   -38.64    -8.36
  -45.67   104.96   -30.84   -26.75    46.63    42.17
  -20.66   -30.84    78.39     0.47   -28.10   -19.28
   20.95   -26.75     0.47   132.93    16.68    -2.75
  -38.64    46.63   -28.10    16.68   177.80    69.02
   -8.36    42.17   -19.28    -2.75    69.02   214.98
```

Voigt's bound gives every grain the same strain. With A = C₁₁ + C₂₂ + C₃₃ = 61.0, B = C₁₂ + C₁₃ + C₂₃ = 31.8 and D = C₄₄ + C₅₅ + C₆₆ = 22.3 GPa, the bulk modulus is (A + 2B)/9 = 13.9 GPa and the shear modulus (A − B + 3D)/15 = 6.4 GPa. Reuss's bound gives every grain the same stress. The same sums of the compliance are A′ = 272.20, B′ = -97.17 and D′ = 525.71 per TPa, so the bulk modulus is 1/(A′ + 2B′) = 12.8 GPa and the shear modulus 15/(4A′ − 4B′ + 3D′) = 4.9 GPa.

Hill's means of the two bounds are K = 13.3 GPa and G = 5.7 GPa. Young's modulus is then 9KG/(3K + G) = 14.9 GPa, and Poisson's ratio (3K − 2G)/(6K + 2G) = 0.314. The universal index of anisotropy comes from the ratios of the bounds, as 5 × 6.407/4.911 + 13.853/12.842 − 6 = 1.60, where an isotropic solid has 0.

Pugh's ratio K/G is 2.36. The larger it is, the more easily the crystal shears for its resistance to compression.

### How it depends on direction

Written with four indices, C_ijkl is the entry of Voigt's matrix, and S_ijkl is that of the compliance above, halved for each of its two pairs of indices that is a shear. Along a unit vector n, Young's modulus is 1/(S_ijkl n_i n_j n_k n_l), and the linear compressibility, by which a pressure shortens that direction, is S_ijkk n_i n_j. The shear modulus and Poisson's ratio also depend on a second direction at right angles, so the table has their ranges. The squares of the three sound speeds are the eigenvalues of C_ijkl n_j n_l over the density. The directions are those of the conventional cell.

| direction | Young's modulus (GPa) | linear compressibility (1/TPa) | shear modulus (GPa) | Poisson's ratio | sound speeds (km/s) |
| --- | --- | --- | --- | --- | --- |
| [1 0 0] | 11.3 | 22.53 | 3.7 to 8.0 | 0.19 to 0.56 | 1.01, 1.34, 2.32 |
| [0 1 0] | 8.5 | 30.95 | 5.1 to 7.5 | 0.10 to 0.64 | 1.11, 1.32, 2.02 |
| [0 0 1] | 16.1 | 21.80 | 3.6 to 10.9 | 0.20 to 0.44 | 0.96, 1.61, 2.33 |
| [1 1 0] | 11.1 | 32.06 | 3.2 to 6.2 | 0.20 to 0.44 | 0.97, 1.25, 2.02 |
| [1 −1 0] | 16.6 | 18.93 | 2.9 to 11.2 | 0.16 to 0.52 | 0.84, 1.60, 2.41 |
| [1 0 1] | 16.3 | 17.19 | 4.9 to 5.7 | 0.33 to 0.39 | 1.08, 1.28, 2.57 |
| [1 0 −1] | 9.3 | 30.59 | 4.9 to 6.8 | 0.05 to 0.66 | 1.09, 1.24, 2.09 |
| [0 1 1] | 12.7 | 25.52 | 3.9 to 6.1 | 0.04 to 0.64 | 0.99, 1.26, 2.27 |
| [0 1 −1] | 14.6 | 28.23 | 4.2 to 8.2 | 0.02 to 0.57 | 1.05, 1.35, 2.39 |
| [1 1 1] | 10.6 | 24.63 | 5.2 to 5.9 | 0.16 to 0.58 | 1.17, 1.34, 2.17 |
| [1 1 −1] | 14.6 | 39.02 | 2.8 to 4.6 | 0.14 to 0.29 | 0.86, 1.04, 2.04 |
| [1 −1 1] | 30.5 | 13.87 | 4.2 to 5.8 | 0.13 to 0.45 | 1.01, 1.16, 2.86 |
| [1 −1 −1] | 21.0 | 24.94 | 2.6 to 6.0 | 0.06 to 0.42 | 0.77, 1.20, 2.40 |

Over all directions, given as Cartesian unit vectors, Young's modulus runs from 8.3 GPa along (0.83, -0.19, -0.52) to 31.1 GPa along (0.70, -0.33, 0.64), and the linear compressibility runs from 13.22 per TPa along (0.80, -0.29, 0.53) to 39.30 per TPa along (-0.59, -0.54, 0.60). The shear modulus runs from 2.6 to 11.3 GPa, and Poisson's ratio from 0.00 to 0.66.

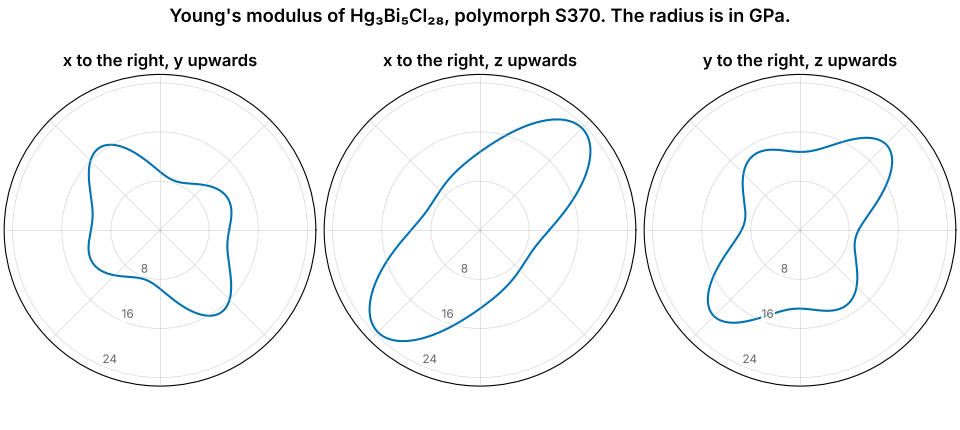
Young's modulus of polymorph S370 along each direction in the three Cartesian planes. An isotropic solid would give three equal circles. Over all directions, in these planes or not, it runs from 8.3 to 31.1 GPa.

### Sound and the Debye temperature

With the standard atomic masses, the cell's 2639.28 u in 1005.04 Å³ make a density ρ of 4.361 g/cm³. In a polycrystal the longitudinal speed is √((K + 4G/3)/ρ) = 2.189 km/s and the transverse √(G/ρ) = 1.139 km/s. With these as v_l and v_t, Debye's mean speed is v = [(2/v_t³ + 1/v_l³)/3]^(−1/3) = 1.275 km/s. Averaging the single crystal's own 1/v³ over directions gives 1.237 km/s instead. With 36 atoms in the cell, Debye's wave number is k_D = (6π² N/V)^(1/3) = 1.2849 per Å, and the Debye temperature is ħ k_D v/k_B = 125 K. It governs the lattice's heat capacity at low temperatures, and ignores the optical branches.

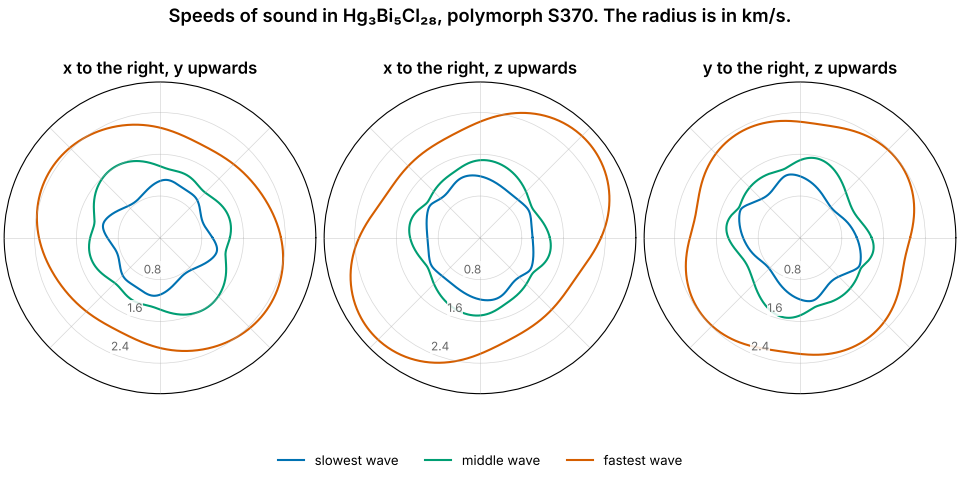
The phase speeds of the three sound waves of polymorph S370 along each direction in the three Cartesian planes. In these planes the slowest falls to 0.83 km/s, and the fastest reaches 2.76 km/s.

For error bars, the working above was repeated on 1,000 tensors. In each, every independent constant was shifted by a Gaussian draw with a standard deviation of 0.10 GPa. The noise in the pressure, 0.01 GPa, was drawn once for all the constants whose indices are both at most 3, and separately for each that has one such index. Half the range that holds the middle 68% of the results gives K = 13.35 ± 0.05 GPa, G = 5.7 ± 0.1 GPa, a Young's modulus of 14.9 ± 0.1 GPa, a Poisson's ratio of 0.314 ± 0.002, a longitudinal speed of 2.189 ± 0.004 km/s, a transverse speed of 1.14 ± 0.01 km/s and a Debye temperature of 125 ± 1 K. These leave out the uncertainty of Hill's mean itself, which the bounds put within ±0.5 GPa for K and ±0.7 GPa for G.

### Films

A film that is held to a substrate has an equal strain e in its plane and no stress on its faces. Its energy per volume is M e², where M is the plane's biaxial modulus, and its strain along the normal is proportional to e. The tensor gives these for the low-index planes:

| plane | biaxial modulus (GPa) | normal strain over e | energy at a misfit of 2% (meV/atom) |
| --- | --- | --- | --- |
| (1 0 0) | 15.9 | -1.18 | 1.1 |
| (0 1 0) | 18.7 | -1.16 | 1.3 |
| (0 0 1) | 20.6 | -1.00 | 1.4 |
| (1 1 0) | 30.4 | -0.86 | 2.1 |
| (1 0 1) | 23.8 | -0.52 | 1.7 |
| (1 0 −1) | 24.7 | -1.11 | 1.7 |
| (1 −1 0) | 20.2 | -0.80 | 1.4 |
| (0 1 1) | 28.6 | -0.70 | 2.0 |
| (0 1 −1) | 24.5 | -0.81 | 1.7 |
| (1 1 1) | 17.8 | -1.11 | 1.2 |
| (1 1 −1) | 27.8 | -0.93 | 1.9 |
| (1 −1 1) | 24.2 | -0.59 | 1.7 |
| (1 −1 −1) | 23.7 | -0.88 | 1.7 |

### How far to trust it

These are the constants of a perfect crystal at 0 K without vibrations. Warming usually softens a crystal, and pores soften a polycrystal much more. No error bar here covers the functional's own error. The cell has no centre of inversion, so a strain may polarise it. These constants are at zero electric field, and the sound speeds leave out the stiffening that such a polarisation would bring.

## Compression and biaxial strain of Hg3Bi5Cl28, polymorph S370

The elastic constants hold for small strains. These calculations go further, to see how the crystal stiffens under pressure, which of its bonds give way, and what it would cost to hold it to a substrate. They also follow its gap.

### The set-up

The settings and the unstrained structure are those of the elastic constants: VASP with plane waves up to 600 eV and r²SCAN+rVV10, in a cell of 36 atoms with a 2×2×2 k-mesh. There is no spin–orbit coupling. The spins are in the lowest collinear order that fits this cell. A larger cell may hold a lower one. Normal stresses first have the finite basis's offset taken off, which the strained cells put at 0.050 GPa, with tension positive, times the unstrained volume over the cell's own. The unstrained cell keeps a stress of 0.001 0.002 0.001 -0.001 0.001 -0.001 GPa, with tension positive and in the order xx, yy, zz, yz, xz, xy. All pressures, stresses and energies here are counted from the unstrained cell's. A gap is the least over the k-mesh and the two k-points at which an earlier k-mesh had its band edges, so an edge that moved elsewhere, or to another k-point that was equivalent before the strain, would be missed. The k-points are in the calculated cell's reciprocal vectors. A relaxation starts from a guess in the open learned potential PET-OMat, as far as that stays near the start, and DFT takes it to forces under 10 meV/Å, or 20 after eight points. One that doesn't get there may end by repeating its best geometry. For each point the listings have VASP's last cycle, its energy in eV and its stress, and then the largest force. The stress is in kbar, in the order xx, yy, zz, xy, yz, zx, and is positive in compression, so a tenth of the mean of the first three is a pressure in GPa. The unstrained cell's last point was:

```
DAV:  14    -0.627343841029E+03    0.55297E-09   -0.42158E-09  3432   0.470E-04
   1 F= -.62734384E+03 E0= -.62734384E+03  d E =-.119866-110  mag=    -1.0000
  in kB      -0.50827    -0.52317    -0.51210     0.01257     0.00510    -0.00877
```

The levels, in eV, are:

```
on the mesh  k = 0.5000 0.0000 0.5000  spin 1  highest filled 0.3928  lowest empty 1.4412
on the mesh  k = 0.5000 0.5000 0.5000  spin 1  highest filled 0.3645  lowest empty 1.4117
at an edge   k = 0.3333 0.0000 0.3333  spin 1  highest filled 0.3893  lowest empty 1.4396
at an edge   k = 0.3333 -0.3333 0.3333  spin 1  highest filled 0.3687  lowest empty 1.4202
at an edge   k = 0.3333 0.0000 0.3333  spin 2  highest filled 0.3830  lowest empty 3.5583
at an edge   k = 0.3333 -0.3333 0.3333  spin 2  highest filled 0.3608  lowest empty 3.5260
```

The gap is 1.4117 − 0.3928 = 1.0189 eV.

### Under pressure

At each pressure the cell and the atoms relax to the least enthalpy, E + PV. The cell keeps its atoms and whatever symmetry it has, so a transition that needs a larger or less symmetric one would not show. Space groups are those found within 0.01 Å.

At a target of 0.50 GPa the points were:

```
point 1
DAV:  24    -0.626934997865E+03    0.12425E-05   -0.10160E-05  6736   0.122E-02
   1 F= -.62693500E+03 E0= -.62692987E+03  d E =-.102480E-01  mag=    -1.0004
  in kB       2.33784     3.89744     3.57341     0.69710     0.28388    -1.00258
  largest force 288.9 meV/Å
point 2
DAV:  16    -0.626995613418E+03    0.39329E-06   -0.20614E-06  4048   0.783E-03
   1 F= -.62699561E+03 E0= -.62699266E+03  d E =-.590013E-02  mag=    -0.9983
  in kB       3.30156     4.97810     4.67557     0.20760     0.52575    -0.74801
  largest force 171.3 meV/Å
point 3
DAV:  15    -0.627050755647E+03    0.29510E-06   -0.13056E-05  7112   0.158E-02
   1 F= -.62705076E+03 E0= -.62705018E+03  d E =-.115153E-02  mag=    -0.9991
  in kB       3.99629     6.09006     5.93488     0.09214     0.95301    -0.61584
  largest force 311.3 meV/Å
point 4
DAV:  15    -0.627136155095E+03   -0.25424E-06   -0.32348E-06  4888   0.134E-02
   1 F= -.62713616E+03 E0= -.62713616E+03  d E =-.184018E-24  mag=    -1.0000
  in kB       5.93484     7.56489     7.79853    -0.13063     0.99505    -0.09767
  largest force 405.7 meV/Å
point 5
DAV:  15    -0.627170054177E+03   -0.12866E-05   -0.21674E-06  3944   0.859E-03
   1 F= -.62717005E+03 E0= -.62717005E+03  d E =-.377112-106  mag=    -1.0000
  in kB       7.97097     6.36875     7.19651    -0.75089     0.19450     1.02115
  largest force 333.2 meV/Å
point 6
DAV:  15    -0.627249740356E+03   -0.75201E-06   -0.26188E-06  4320   0.927E-03
   1 F= -.62724974E+03 E0= -.62724974E+03  d E =-.759342E-78  mag=    -1.0000
  in kB       4.74941     4.36438     5.17195     0.32686    -0.11282     0.52890
  largest force 287.4 meV/Å
point 7
DAV:  15    -0.627248433194E+03   -0.13099E-05   -0.48063E-06  5400   0.110E-02
   1 F= -.62724843E+03 E0= -.62724843E+03  d E =-.151116E-20  mag=    -1.0000
  in kB       2.89769     3.72120     3.30722     0.35730     0.67631    -0.54375
  largest force 528.0 meV/Å
point 8
DAV:  15    -0.627277421483E+03    0.50561E-06   -0.26942E-06  4688   0.124E-02
   1 F= -.62727742E+03 E0= -.62727742E+03  d E =-.326207E-93  mag=    -1.0000
  in kB       4.51548     4.30340     4.37361     0.28209    -0.01294     0.07520
  largest force 71.5 meV/Å
point 9
DAV:  12    -0.627284350846E+03    0.12123E-05   -0.15691E-05  8144   0.179E-02
   1 F= -.62728435E+03 E0= -.62728435E+03  d E =-.636232-103  mag=    -1.0000
  in kB       4.16738     4.29611     4.21814     0.07519     0.14652     0.24013
  largest force 75.3 meV/Å
point 10
DAV:  15    -0.627288376551E+03   -0.15527E-07   -0.11956E-05  6896   0.214E-02
   1 F= -.62728838E+03 E0= -.62728838E+03  d E =-.584795-111  mag=    -1.0000
  in kB       4.16500     4.47418     4.34286     0.13392    -0.04198    -0.02958
  largest force 88.3 meV/Å
point 11
DAV:  15    -0.627289412659E+03   -0.97555E-06   -0.34857E-06  4584   0.897E-03
   1 F= -.62728941E+03 E0= -.62728941E+03  d E =-.509302-111  mag=    -1.0000
  in kB       4.41232     4.53351     4.33864     0.17726     0.04765     0.09470
  largest force 22.7 meV/Å
point 12
DAV:  11    -0.627292395540E+03    0.17709E-05   -0.16828E-05  8992   0.194E-02
   1 F= -.62729240E+03 E0= -.62729240E+03  d E =-.351376-112  mag=    -1.0000
  in kB       4.56431     4.64722     4.54519     0.05444    -0.05572     0.00145
  largest force 28.0 meV/Å
point 13
DAV:  11    -0.627294056762E+03   -0.66998E-06   -0.11307E-05  6832   0.166E-02
   1 F= -.62729406E+03 E0= -.62729406E+03  d E =-.126248-109  mag=    -1.0000
  in kB       4.56836     4.41652     4.29629     0.15464     0.03928     0.08181
  largest force 54.6 meV/Å
point 14
DAV:  14    -0.627297948129E+03    0.80402E-06   -0.38317E-06  4464   0.103E-02
   1 F= -.62729795E+03 E0= -.62729795E+03  d E =-.598971-111  mag=    -1.0000
  in kB       4.05696     4.34573     4.23678     0.12644     0.02913     0.01362
  largest force 51.6 meV/Å
point 15
DAV:  11    -0.627293992719E+03   -0.13094E-05   -0.47390E-06  4832   0.138E-02
   1 F= -.62729399E+03 E0= -.62729399E+03  d E =-.789512-108  mag=    -1.0000
  in kB       4.32304     4.47097     4.40548     0.00769     0.04384     0.05166
  largest force 16.5 meV/Å
```

The last point's cell, positions and forces are:

```
  volume of cell :      971.67
      direct lattice vectors                 reciprocal lattice vectors
    -1.920062867-10.088938153 -0.015192402    -0.000506687 -0.099082816  0.040366945
   -10.324687538  0.040534917 -0.030100532    -0.096843173  0.018399497  0.020641730
    -2.708981092 -3.788339974 -9.332685423     0.000313171  0.000101950 -0.107282583

 POSITION                                       TOTAL-FORCE (eV/Angst)
 -----------------------------------------------------------------------------------
     -9.54082     -1.29961     -2.95243        -0.003830     -0.000104     -0.002174
     -8.78684    -10.58890     -9.21308         0.002490      0.002366      0.005502
     -9.28220     -8.64590     -2.53463         0.012752      0.002320     -0.010139
     -8.40204    -10.01206     -5.62214        -0.001706     -0.010740     -0.005353
    -11.20859    -11.83767     -6.50455         0.000884      0.002650      0.001995
     -3.71423     -9.74654     -0.23220        -0.007597     -0.010482      0.008867
     -3.14090     -8.57116     -1.75413         0.006277      0.007281     -0.007523
     -3.43443     -9.88515     -5.21020         0.000218      0.001043     -0.001945
     -8.58748     -4.75495     -1.99064        -0.003497     -0.005017     -0.004422
    -12.13907     -6.99777     -3.97929        -0.002086     -0.005124     -0.004807
    -11.40464     -8.30592     -7.40603        -0.003004     -0.001090      0.003194
    -13.50859    -10.71759     -9.27570        -0.002055     -0.000246      0.000770
     -6.70960     -7.72404     -3.45524        -0.000261      0.001298     -0.008538
     -5.14984     -6.92579     -4.45705        -0.012202     -0.005626      0.006083
     -6.04819     -8.49511     -7.73061         0.002867     -0.000782      0.003986
    -11.63487     -3.45548     -4.41324        -0.002726      0.001321     -0.000064
     -5.68923     -5.01801     -7.28978         0.005946     -0.002738     -0.000236
     -0.94160     -3.15781     -0.52280        -0.001134     -0.001068      0.004383
     -3.61187     -4.98085     -1.86101         0.001773     -0.005183     -0.005769
     -9.69363     -5.34977     -6.71529        -0.002587      0.003483     -0.007884
     -8.61016     -6.43827     -5.39756         0.002770     -0.005077      0.007899
     -6.23742     -3.34917     -0.26941         0.001590     -0.005996      0.001368
     -5.81332    -12.12175     -6.44158        -0.003643      0.001482     -0.002197
     -7.09291    -10.07875     -0.10537         0.003174      0.009022      0.008315
     -3.94142     -1.60105     -2.87420        -0.001295     -0.002811     -0.001701
     -6.73569     -3.24071     -4.45660        -0.003413      0.000533     -0.001710
     -3.28547     -5.66474     -6.52433        -0.006871     -0.000469      0.000670
    -11.33753     -4.30533     -8.92855         0.007178     -0.002608     -0.003792
    -11.14161    -10.62093     -9.33683        -0.000064     -0.001031     -0.003284
     -3.56256     -8.54149     -7.61133        -0.003814      0.005205     -0.002254
    -10.45854     -5.69221     -2.97922         0.012245      0.000395      0.004484
     -8.49030    -12.25448     -6.84686         0.004508      0.012740      0.005318
    -11.21143     -9.66423     -4.90325        -0.000069      0.001672      0.000633
     -3.53730     -2.82957     -0.34350        -0.003533     -0.002864      0.002585
     -3.80665     -3.78394     -4.37047         0.007716      0.006723      0.009402
     -7.11825     -1.05098     -1.46602        -0.007003      0.009521     -0.001661
 -----------------------------------------------------------------------------------
    total drift:                                0.001288      0.003441      0.005248
```

The levels, in eV, are:

```
on the mesh  k = 0.5000 0.0000 0.5000  spin 1  highest filled 0.6744  lowest empty 1.6887
on the mesh  k = 0.5000 0.5000 0.5000  spin 1  highest filled 0.6598  lowest empty 1.6560
at an edge   k = 0.3333 0.0000 0.3333  spin 1  highest filled 0.6698  lowest empty 1.6875
at an edge   k = 0.3333 -0.3333 0.3333  spin 1  highest filled 0.6633  lowest empty 1.6664
at an edge   k = 0.3333 0.0000 0.3333  spin 2  highest filled 0.6661  lowest empty 3.8196
at an edge   k = 0.3333 -0.3333 0.3333  spin 2  highest filled 0.6571  lowest empty 3.7865
```

The gap is 1.6560 − 0.6744 = 0.9816 eV.

At a target of 1.50 GPa the points were:

```
point 1
DAV:  24    -0.626688362015E+03   -0.42825E-06   -0.19567E-06  4032   0.745E-03
   1 F= -.62668836E+03 E0= -.62668329E+03  d E =-.101410E-01  mag=     0.9867
  in kB      11.96761    12.92384    12.87524     0.39799     0.58489    -0.93120
  largest force 205.8 meV/Å
point 2
DAV:  16    -0.626686468288E+03    0.81651E-07   -0.16737E-06  3856   0.957E-03
   1 F= -.62668647E+03 E0= -.62668177E+03  d E =-.939529E-02  mag=     0.9970
  in kB      13.72617    15.04578    14.99215     0.13147     0.57017    -0.13366
  largest force 104.8 meV/Å
point 3
DAV:  15    -0.626700945635E+03   -0.53973E-07   -0.33792E-06  4440   0.101E-02
   1 F= -.62670095E+03 E0= -.62669699E+03  d E =-.790979E-02  mag=     0.9989
  in kB      14.07487    15.74033    15.37754     0.02464     0.55777    -0.26242
  largest force 163.5 meV/Å
point 4
DAV:  17    -0.626780863821E+03   -0.79453E-06   -0.13219E-06  3840   0.883E-03
   1 F= -.62678086E+03 E0= -.62678060E+03  d E =-.524476E-03  mag=     0.9995
  in kB      14.19883    16.79326    15.84466    -0.17206     0.58645    -0.67093
  largest force 381.9 meV/Å
point 5
DAV:  14    -0.626892687532E+03   -0.13066E-05   -0.12958E-05  7120   0.169E-02
   1 F= -.62689269E+03 E0= -.62689269E+03  d E =-.819068E-17  mag=     1.0000
  in kB      16.70286    16.46199    15.90724    -0.18520    -0.21839    -0.47677
  largest force 316.4 meV/Å
point 6
DAV:  15    -0.626972178808E+03   -0.15721E-05   -0.18607E-06  4072   0.788E-03
   1 F= -.62697218E+03 E0= -.62697218E+03  d E =-.787385E-20  mag=     1.0000
  in kB      13.87563    13.61170    14.01818     0.70508    -0.49212    -0.69394
  largest force 268.1 meV/Å
point 7
DAV:  13    -0.627014207703E+03   -0.42350E-06   -0.74940E-06  5512   0.129E-02
   1 F= -.62701421E+03 E0= -.62701421E+03  d E =-.221033E-63  mag=     1.0000
  in kB      12.47280    12.08666    12.20025    -0.02711    -0.49423    -0.09892
  largest force 210.8 meV/Å
point 8
DAV:  13    -0.626936042797E+03    0.17577E-05   -0.32805E-06  4480   0.882E-03
   1 F= -.62693604E+03 E0= -.62693604E+03  d E =-.377742E-38  mag=     1.0000
  in kB      14.35449    15.23128    14.48679    -0.00018     0.27058     0.16098
  largest force 267.3 meV/Å
point 9
DAV:  13    -0.626998074270E+03    0.14954E-05   -0.13195E-05  7160   0.122E-02
   1 F= -.62699807E+03 E0= -.62699807E+03  d E =-.390772E-58  mag=     1.0000
  in kB      14.31031    14.82386    14.46519     0.10689     0.11408    -0.00688
  largest force 106.6 meV/Å
point 10
DAV:  14    -0.626990227325E+03   -0.40866E-06   -0.44101E-06  4648   0.115E-02
   1 F= -.62699023E+03 E0= -.62699023E+03  d E =-.224150E-63  mag=     1.0000
  in kB      14.93352    14.51112    14.34978     0.14445    -0.10020     0.35304
  largest force 77.5 meV/Å
point 11
DAV:  22    -0.626990227319E+03    0.83272E-06   -0.13656E-06  3928   0.952E-03
   1 F= -.62699023E+03 E0= -.62699023E+03  d E =-.266644E-43  mag=    -1.0000
  in kB      14.93773    14.51522    14.35302     0.14473    -0.10400     0.35212
  largest force 79.6 meV/Å
point 12
DAV:  15    -0.627006708075E+03   -0.53304E-06   -0.24897E-06  4248   0.713E-03
   1 F= -.62700671E+03 E0= -.62700671E+03  d E =-.605610E-28  mag=    -1.0000
  in kB      13.86739    14.66287    14.44941     0.17402     0.07988    -0.17882
  largest force 87.4 meV/Å
point 13
DAV:  14    -0.626999026626E+03   -0.14142E-05   -0.75470E-06  6000   0.172E-02
   1 F= -.62699903E+03 E0= -.62699903E+03  d E =-.150256E-82  mag=    -1.0000
  in kB      14.59115    14.38002    14.28274     0.03291    -0.08846     0.14709
  largest force 63.3 meV/Å
point 14
DAV:  14    -0.626993443496E+03   -0.13486E-05   -0.71287E-06  5904   0.119E-02
   1 F= -.62699344E+03 E0= -.62699344E+03  d E =-.691164E-17  mag=    -1.0000
  in kB      12.84572    14.62041    14.51522     0.11374     0.44709    -0.60736
  largest force 136.1 meV/Å
point 15
DAV:  15    -0.627001265454E+03   -0.58770E-06   -0.17802E-06  3912   0.745E-03
   1 F= -.62700127E+03 E0= -.62700127E+03  d E =-.205481E-65  mag=    -1.0000
  in kB      14.38152    14.45980    14.33977     0.07062     0.00812     0.05907
  largest force 16.0 meV/Å
point 16
DAV:  15    -0.627005097287E+03   -0.44529E-06   -0.37751E-06  4792   0.107E-02
   1 F= -.62700510E+03 E0= -.62700510E+03  d E =-.629061E-62  mag=    -1.0000
  in kB      14.30355    14.46581    14.33558     0.09353     0.03057     0.04585
  largest force 6.7 meV/Å
```

The last point's cell, positions and forces are:

```
  volume of cell :      924.27
      direct lattice vectors                 reciprocal lattice vectors
    -1.827288623 -9.848577117 -0.017095610    -0.001349189 -0.101358360  0.041003882
   -10.209737820  0.114044596 -0.054031187    -0.097855586  0.018119137  0.021214838
    -2.674145948 -3.682134779 -9.189936485     0.000577841  0.000082023 -0.109015688

 POSITION                                       TOTAL-FORCE (eV/Angst)
 -----------------------------------------------------------------------------------
     -9.45427     -1.21405     -2.91262         0.000334      0.000012      0.001342
     -8.59193    -10.25935     -9.10526         0.000496      0.000076      0.001308
     -9.12595     -8.37810     -2.50119         0.000289     -0.000157      0.001116
     -8.23506     -9.70360     -5.54482         0.000950     -0.000613      0.000795
    -11.03845    -11.49462     -6.45083        -0.001072     -0.000814      0.000464
     -3.59191     -9.56936     -0.23317         0.000438      0.001737     -0.002910
     -3.06289     -8.38555     -1.76365        -0.000251      0.000045      0.000655
     -3.34512     -9.65592     -5.11563        -0.000930      0.000197     -0.000298
     -8.36558     -4.54696     -1.93399        -0.002926     -0.003886     -0.002309
    -11.95398     -6.70870     -3.93129         0.003365     -0.000928     -0.000982
    -11.20610     -8.01474     -7.33121        -0.000541      0.000923      0.000562
    -13.34532    -10.42932     -9.17051        -0.000246     -0.002149     -0.000182
     -6.58530     -7.53725     -3.38167        -0.000622      0.000993     -0.000244
     -5.01501     -6.77646     -4.39191        -0.002247      0.001382      0.001613
     -5.99853     -8.28346     -7.63939        -0.001303      0.001419      0.000885
    -11.50828     -3.23833     -4.39308        -0.000545      0.000942     -0.000532
     -5.62433     -4.90508     -7.11954         0.006299     -0.001941      0.001425
     -0.86295     -3.16925     -0.55242        -0.000054      0.001816      0.003054
     -3.60399     -4.85415     -1.87579         0.000580      0.001211      0.001291
     -9.53465     -5.11913     -6.56574        -0.001163     -0.001044     -0.002386
     -8.46324     -6.24039     -5.26834         0.002793     -0.001387     -0.002265
     -6.10102     -3.23258     -0.15486         0.000126      0.000517     -0.003291
     -5.66609    -11.75882     -6.42922         0.000654     -0.000057      0.000046
     -6.94007     -9.76604     -0.12514         0.001085     -0.000073      0.000945
     -3.93573     -1.47367     -2.88532         0.001196     -0.000092     -0.000300
     -6.68770     -3.12353     -4.38721         0.000970     -0.000433      0.000771
     -3.18399     -5.53961     -6.48399        -0.004864      0.002696     -0.002763
    -11.20391     -4.14312     -8.78110        -0.000858      0.000934     -0.000723
    -10.96349    -10.33588     -9.22939        -0.000197      0.000264      0.000411
     -3.51288     -8.39862     -7.47132        -0.000049     -0.002216     -0.000195
    -10.33298     -5.31672     -2.90731         0.002035     -0.001679      0.001610
     -8.34420    -11.92542     -6.82076        -0.001161      0.002389      0.000372
    -10.98668     -9.30301     -4.85479        -0.000668      0.000679     -0.000371
     -3.45592     -2.70549     -0.35905        -0.001932     -0.000327     -0.001534
     -3.80757     -3.66312     -4.35719        -0.000973      0.000541      0.001775
     -7.05735     -1.03775     -1.47735         0.000994     -0.000976      0.000845
 -----------------------------------------------------------------------------------
    total drift:                               -0.002589      0.004518     -0.008573
```

The levels, in eV, are:

```
on the mesh  k = 0.0000 0.5000 0.5000  spin 1  highest filled 1.1629  lowest empty 2.0387
on the mesh  k = 0.5000 0.5000 0.5000  spin 1  highest filled 1.1336  lowest empty 2.0282
at an edge   k = 0.3333 0.0000 0.3333  spin 1  highest filled 1.1201  lowest empty 2.0633
at an edge   k = 0.3333 -0.3333 0.3333  spin 1  highest filled 1.1406  lowest empty 2.0414
at an edge   k = 0.3333 0.0000 0.3333  spin 2  highest filled 1.1194  lowest empty 4.2539
at an edge   k = 0.3333 -0.3333 0.3333  spin 2  highest filled 1.1351  lowest empty 4.2232
```

The gap is 2.0282 − 1.1629 = 0.8653 eV.

At a target of 3.00 GPa the points were:

```
point 1
DAV:  21    -0.626169279913E+03    0.11219E-05   -0.16994E-05  6056   0.134E-02
   1 F= -.62616928E+03 E0= -.62616535E+03  d E =-.785045E-02  mag=     0.9886
  in kB      25.53591    26.16450    26.56080     0.16195     0.36610    -1.15053
  largest force 207.3 meV/Å
point 2
DAV:  16    -0.626085270054E+03   -0.79177E-06   -0.41953E-06  4696   0.127E-02
   1 F= -.62608527E+03 E0= -.62608188E+03  d E =-.678774E-02  mag=     0.9974
  in kB      29.00211    29.72853    30.35320    -0.18113     0.59628    -0.58694
  largest force 111.5 meV/Å
point 3
DAV:  13    -0.626098120483E+03   -0.32571E-06   -0.10911E-05  6552   0.140E-02
   1 F= -.62609812E+03 E0= -.62609557E+03  d E =-.510151E-02  mag=     0.9986
  in kB      29.60840    30.70822    30.43308     0.05241     0.44675    -0.23332
  largest force 186.9 meV/Å
point 4
DAV:  15    -0.626173110617E+03    0.28567E-06   -0.18941E-06  4040   0.986E-03
   1 F= -.62617311E+03 E0= -.62617310E+03  d E =-.179188E-04  mag=     1.0000
  in kB      29.38877    31.59085    30.01980     0.33111     0.42790     0.47468
  largest force 307.0 meV/Å
point 5
DAV:  14    -0.626272434623E+03   -0.16494E-06   -0.11558E-05  6832   0.158E-02
   1 F= -.62627243E+03 E0= -.62627243E+03  d E =-.235781E-29  mag=     1.0000
  in kB      29.93539    30.45482    29.20420     0.48618    -0.44548     1.24056
  largest force 349.1 meV/Å
point 6
DAV:  15    -0.626350622422E+03   -0.12430E-05   -0.27277E-06  4160   0.865E-03
   1 F= -.62635062E+03 E0= -.62635062E+03  d E =-.899769E-28  mag=     1.0000
  in kB      26.57937    27.27212    28.53390     0.62724    -0.83234    -0.07815
  largest force 256.5 meV/Å
point 7
DAV:  14    -0.626326635203E+03   -0.70321E-06   -0.60212E-06  4960   0.131E-02
   1 F= -.62632664E+03 E0= -.62632664E+03  d E =-.104371E-29  mag=     1.0000
  in kB      28.16317    28.81118    27.92488     0.10895    -0.39066     0.85397
  largest force 97.4 meV/Å
point 8
DAV:  12    -0.626338600082E+03   -0.44961E-06   -0.20818E-06  4224   0.949E-03
   1 F= -.62633860E+03 E0= -.62633860E+03  d E =-.174275E-24  mag=     1.0000
  in kB      28.72016    29.31398    29.00221     0.04793    -0.09701     0.12409
  largest force 68.5 meV/Å
point 9
DAV:  15    -0.626326295734E+03   -0.53191E-06   -0.41108E-06  4472   0.879E-03
   1 F= -.62632630E+03 E0= -.62632630E+03  d E =-.101922E-18  mag=     1.0000
  in kB      29.23735    29.47322    29.55052     0.17965     0.12070    -0.08331
  largest force 44.0 meV/Å
point 10
DAV:  13    -0.626332073078E+03    0.35900E-07   -0.17994E-05  8104   0.169E-02
   1 F= -.62633207E+03 E0= -.62633207E+03  d E =-.334721E-20  mag=     1.0000
  in kB      29.23896    29.22016    29.48492    -0.00527    -0.02595    -0.12072
  largest force 26.2 meV/Å
point 11
DAV:  11    -0.626338776237E+03    0.12741E-05   -0.31220E-06  4120   0.110E-02
   1 F= -.62633878E+03 E0= -.62633878E+03  d E =-.660056E-29  mag=     1.0000
  in kB      29.34483    29.18452    29.34089    -0.09015    -0.02775     0.04164
  largest force 44.0 meV/Å
point 12
DAV:  10    -0.626335171062E+03   -0.61766E-06   -0.35422E-06  4712   0.958E-03
   1 F= -.62633517E+03 E0= -.62633517E+03  d E =-.169347E-19  mag=     1.0000
  in kB      29.32730    29.40016    29.49955    -0.04213     0.02710    -0.07790
  largest force 17.3 meV/Å
```

The last point's cell, positions and forces are:

```
  volume of cell :      875.57
      direct lattice vectors                 reciprocal lattice vectors
    -1.728560855 -9.627226776  0.001926435    -0.002266154 -0.103456896  0.041430355
   -10.052958931  0.183962361 -0.090498427    -0.099344704  0.017841663  0.021994022
    -2.639496361 -3.560087420 -9.034368583     0.000994665 -0.000200783 -0.110899904

 POSITION                                       TOTAL-FORCE (eV/Angst)
 -----------------------------------------------------------------------------------
     -9.34493     -1.12368     -2.88950        -0.000733     -0.000280      0.001333
     -8.37355     -9.94052     -8.98655         0.000306      0.000820     -0.000864
     -8.93604     -8.15828     -2.43776        -0.001318     -0.000937      0.001696
     -8.02194     -9.41355     -5.45164         0.001768     -0.002327     -0.002974
    -10.83567    -11.14741     -6.40731        -0.000356     -0.000956     -0.002972
     -3.42285     -9.38046     -0.22584         0.001576     -0.001553      0.003591
     -2.96538     -8.18327     -1.76552         0.001073      0.002574     -0.003998
     -3.24345     -9.45585     -4.95708        -0.001098      0.001295     -0.002554
     -8.08239     -4.40535     -1.90780        -0.000259     -0.000460     -0.001466
    -11.69028     -6.43652     -3.88363         0.003490      0.004558      0.004266
    -10.99784     -7.71611     -7.24378        -0.002224      0.004907     -0.000875
    -13.17160    -10.11533     -9.07178        -0.001341     -0.003823     -0.002483
     -6.41944     -7.38215     -3.28833        -0.006507     -0.001691      0.004108
     -4.86413     -6.63446     -4.32308         0.006319      0.003304     -0.007136
     -5.91576     -8.05326     -7.53403         0.003930     -0.001165      0.001776
    -11.35478     -3.03139     -4.41338        -0.002953     -0.003660      0.002075
     -5.56281     -4.77601     -6.94349         0.013074     -0.006783      0.002487
     -0.75952     -3.15236     -0.57101         0.002109     -0.001958      0.001647
     -3.55195     -4.72475     -1.87845        -0.000132      0.000640     -0.001078
     -9.31734     -4.88794     -6.37959        -0.001156      0.003182     -0.004769
     -8.28927     -6.07325     -5.11645         0.004914     -0.003720      0.003907
     -8.56993     -6.67857     -9.06273         0.002088     -0.000150      0.000797
     -5.48989    -11.43231     -6.37627        -0.001517     -0.000947      0.001797
     -6.73952     -9.50247     -0.15695         0.000347      0.002386      0.002078
     -3.92432     -1.36518     -2.89363         0.000244      0.005536      0.004195
     -6.64173     -2.99044     -4.33117         0.000400      0.001444      0.001848
     -3.09277     -5.42204     -6.42539        -0.016213      0.001332     -0.005912
    -11.02334     -3.95357     -8.61515        -0.002060     -0.000537     -0.001654
     -8.13011     -6.47175     -0.08590         0.002680      0.000842     -0.003237
     -3.47270     -8.27746     -7.26818        -0.001541      0.004499      0.005001
    -10.24888     -4.82475     -2.77419        -0.007920      0.002527      0.000867
     -8.17799    -11.60335     -6.79047         0.001715      0.000471     -0.000007
    -10.71438     -8.93648     -4.78157         0.001228     -0.004814      0.004043
     -3.36837     -2.56578     -0.38028        -0.003164      0.000910     -0.002338
     -3.83306     -3.56199     -4.34559         0.004581     -0.003281     -0.005191
     -6.98444     -1.05350     -1.49213        -0.001351     -0.002185      0.001994
 -----------------------------------------------------------------------------------
    total drift:                               -0.001655      0.006517      0.005321
```

The levels, in eV, are:

```
on the mesh  k = 0.0000 0.5000 0.5000  spin 2  highest filled 1.7283  lowest empty 2.4408
on the mesh  k = 0.5000 0.5000 0.5000  spin 2  highest filled 1.6924  lowest empty 2.4357
at an edge   k = 0.3333 0.0000 0.3333  spin 1  highest filled 1.6761  lowest empty 4.7320
at an edge   k = 0.3333 -0.3333 0.3333  spin 1  highest filled 1.6913  lowest empty 4.7051
at an edge   k = 0.3333 0.0000 0.3333  spin 2  highest filled 1.6801  lowest empty 2.4755
at an edge   k = 0.3333 -0.3333 0.3333  spin 2  highest filled 1.6967  lowest empty 2.4531
```

The gap is 2.4357 − 1.7283 = 0.7074 eV.

Together, the points are:

| pressure (GPa) | volume (Å³/atom) | energy (meV/atom) | a, b, c (Å) | space group | gap (eV) | cell's moment (μB) | largest atom's moment (μB) | Bi–Cl (Å) | Hg–Cl (Å) |
| --- | --- | --- | --- | --- | --- | --- | --- | --- | --- |
| 0.000 | 27.918 | 0.00 | 10.4144, 10.4265, 10.5372 | P1 | 1.019 | 1.00 | 0.33 | 2.7448 | 2.5248 |
| 0.493 | 26.991 | 1.38 | 10.3248, 10.2700, 10.4302 | P1 | 0.982 | 1.00 | 0.33 | 2.7368 | 2.5192 |
| 1.493 | 25.674 | 9.41 | 10.2105, 10.0167, 10.2550 | P1 | 0.865 | 1.00 | 0.34 | 2.7249 | 2.5157 |
| 3.000 | 24.321 | 28.02 | 10.0550, 9.7812, 10.0629 | P1 | 0.707 | 1.00 | 0.34 | 2.7131 | 2.5249 |

By 3.00 GPa the crystal's lengths have changed by -4.49% on average, and its mean bond lengths by -1.15% for Bi–Cl and 0.00% for Hg–Cl. The columns of bonds follow the same pairs of atoms at every pressure, those that at rest are within 1.2 times an atom's nearest distance and under 1 Å longer than the sum of the covalent radii, or else under 1.1 times that sum, counting only a cation's distances to anions. No kind of bond shortens nearly as much as the cell, so the volume is lost largely by bending or from the spaces between the polyhedra.

The Birch–Murnaghan equation of third order is P = (3K/2)(x⁷ − x⁵)[1 + (3/4)(K′ − 4)(x² − 1)], with x = (V₀/V)^(1/3). With V₀ held at 27.918 Å³/atom, a fit to 4 points gives K = 12.9 ± 0.1 GPa and K′ = 7.89 ± 0.13, where the error bars are the standard errors of the fit. It returns the pressures 0.000 0.496 1.490 3.000 GPa, and misses none by more than 0.003. A single crystal under pressure has the same stress everywhere, so K should equal Reuss's bound from the elastic tensor, which is 12.8 GPa.

The parabola through the three points nearest to zero pressure gives the gap a slope of -62.2 ± 38.1 meV/GPa. Against the logarithm of the volume the slope, which is the gap's deformation potential, is +0.61 ± 0.46 eV. The error bar is the largest change as further points join the fit.

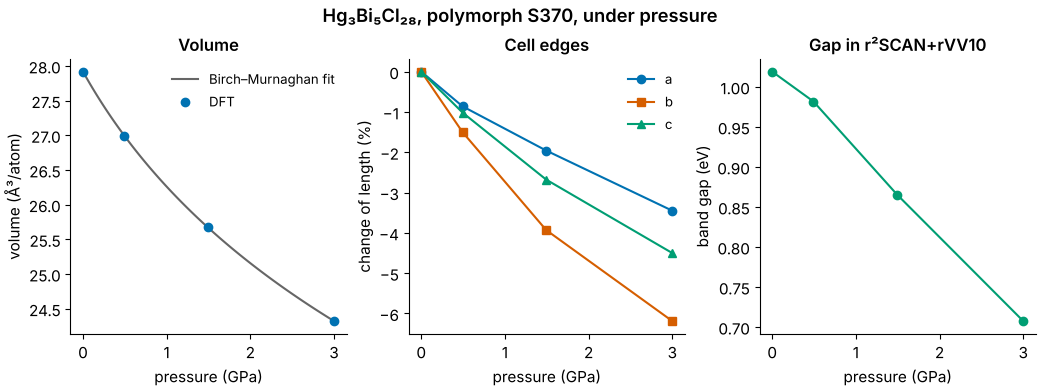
The volume of polymorph S370 against pressure (left), and the change in its cell's edges (middle) and its gap in DFT (right). That is the conventional P1 cell of these runs, whose a, b and c at rest are 10.41, 10.43 and 10.54 Å. At 3.00 GPa the volume is 12.9% smaller than at rest.

### As a strained film

The (1 0 0) planes are the lattice's most widely spaced, with the normal (0.96, -0.19, -0.20), and are the one orientation tried for a film. That plane is stretched or squeezed equally in all directions, as a substrate would hold it, with a positive misfit for a stretch, while the atoms, the thickness and the tilt of the cell's third axis relax. The cell is bulk crystal, with no surface or interface.

At a misfit of -2.0% the points were:

```
point 1
DAV:  19    -0.627078957635E+03   -0.15551E-06   -0.14264E-05  7384   0.138E-02
   1 F= -.62707896E+03 E0= -.62707896E+03  d E =-.390944E-92  mag=    -1.0000
  in kB      14.78031    20.43589    22.01383     1.07469    -2.98422     2.76255
  largest force 623.6 meV/Å
point 2
DAV:  12    -0.627282980046E+03    0.15771E-05   -0.13198E-05  7872   0.158E-02
   1 F= -.62728298E+03 E0= -.62728298E+03  d E =-.177537E-71  mag=    -1.0000
  in kB       1.83211     6.02567     7.03562     0.63139     0.05932     1.30084
  largest force 75.6 meV/Å
point 3
DAV:  15    -0.627212471261E+03    0.86486E-06   -0.16976E-05  8376   0.139E-02
   1 F= -.62721247E+03 E0= -.62721247E+03  d E =-.273048E-28  mag=    -1.0000
  in kB       2.85944     1.96095     3.10823    -0.30266    -0.21428     1.84367
  largest force 831.2 meV/Å
point 4
DAV:  17    -0.627293208256E+03    0.57821E-06   -0.10955E-05  7152   0.120E-02
   1 F= -.62729321E+03 E0= -.62729321E+03  d E =-.424254E-90  mag=    -1.0000
  in kB       0.32187     3.79562     4.87025     0.69562     0.23437     0.98218
  largest force 53.0 meV/Å
point 5
DAV:  14    -0.627298299417E+03    0.47680E-06   -0.78640E-06  5632   0.173E-02
   1 F= -.62729830E+03 E0= -.62729830E+03  d E =-.402306-124  mag=    -1.0000
  in kB      -0.30520     2.03413     3.23241     0.55239     0.28324     0.61000
  largest force 44.6 meV/Å
point 6
DAV:  16    -0.627300984907E+03   -0.12884E-05   -0.39429E-06  4768   0.775E-03
   1 F= -.62730098E+03 E0= -.62730098E+03  d E =-.352866-110  mag=    -1.0000
  in kB      -0.04839     2.34631     3.59513     0.49297     0.08701     0.81597
  largest force 14.2 meV/Å
point 7
DAV:  11    -0.627301384982E+03    0.78689E-07   -0.14326E-06  3840   0.641E-03
   1 F= -.62730138E+03 E0= -.62730138E+03  d E =-.489201-114  mag=    -1.0000
  in kB      -0.18678     2.31111     3.64783     0.55379    -0.06756     0.86747
  largest force 13.0 meV/Å
point 8
DAV:  10    -0.627301491156E+03   -0.55989E-06   -0.61929E-06  5040   0.931E-03
   1 F= -.62730149E+03 E0= -.62730149E+03  d E =-.365457-113  mag=    -1.0000
  in kB      -0.30456     2.21323     3.47543     0.54033    -0.01908     0.83418
  largest force 6.0 meV/Å
```

The last point's cell, positions and forces are:

```
  volume of cell :      988.61
      direct lattice vectors                 reciprocal lattice vectors
    -1.913119592-10.037306777 -0.006194385    -0.000606636 -0.099537862  0.040783285
   -10.619522310  0.104780130  0.097770512    -0.093809658  0.017868123  0.019576705
    -2.646842456 -3.770539245 -9.241950093    -0.000992005  0.000255742 -0.108022505

 POSITION                                       TOTAL-FORCE (eV/Angst)
 -----------------------------------------------------------------------------------
     -9.71935     -1.22191     -2.84586        -0.000766      0.000667      0.000299
     -8.94331    -10.49472     -9.04888        -0.000585     -0.001345     -0.000172
     -9.39260     -8.53869     -2.40112         0.000924     -0.000474      0.000642
     -8.54363     -9.90238     -5.48797         0.000699     -0.000948     -0.000771
    -11.33982    -11.73818     -6.35217        -0.001321      0.000444      0.000963
     -3.81058     -9.69992     -0.18162         0.001974      0.000927      0.001019
     -3.16940     -8.56597     -1.70853        -0.001204     -0.000692     -0.001582
     -3.30753     -9.83986     -5.22409        -0.000473     -0.000911     -0.000763
     -8.84015     -4.61340     -1.86905         0.000684     -0.000766      0.000012
    -12.37295     -6.92603     -3.79521        -0.000135     -0.001639     -0.001194
    -11.59757     -8.17321     -7.27129         0.003726     -0.000604      0.000365
    -13.67921    -10.60990     -9.09902        -0.000981      0.000927      0.001714
     -6.75773     -7.66854     -3.34020        -0.001194     -0.000286      0.000524
     -5.18626     -6.93844     -4.36831         0.000092      0.000036      0.001980
     -6.00929     -8.49103     -7.61561        -0.000860      0.000078     -0.000709
    -11.97465     -3.35100     -4.24725        -0.000987      0.000022      0.000006
     -5.72820     -4.97544     -7.15316        -0.001204     -0.000967      0.000296
     -1.02430     -3.13942     -0.54455         0.002266     -0.000826      0.000760
     -3.71652     -4.96978     -1.82721        -0.002503     -0.001281     -0.000518
     -9.83017     -5.27564     -6.50663         0.000761      0.000418      0.000981
     -8.72732     -6.36159     -5.20088        -0.000287     -0.000135      0.000983
     -6.34626     -3.31420     -0.19242         0.000025     -0.000721      0.002017
     -5.92161    -11.97542     -6.33467        -0.001015      0.001812     -0.001429
     -5.31402      0.01322      0.01078         0.000310      0.000008      0.000701
     -3.98531     -1.56893     -2.79543        -0.000938     -0.000255     -0.001423
     -6.81223     -3.19451     -4.30919        -0.000157      0.000408      0.000729
     -3.31279     -5.65178     -6.43636         0.002112     -0.000220     -0.001346
    -11.46076     -4.27024     -8.74884        -0.000330     -0.000402      0.000436
    -11.30339    -10.50566     -9.16280         0.003800      0.004602     -0.000337
     -3.48801     -8.49075     -7.60057        -0.002039     -0.004185     -0.003722
    -10.70703     -5.57591     -2.84040        -0.002385      0.003780     -0.002437
     -8.60734    -12.14867     -6.69010        -0.000665     -0.000644      0.001714
    -11.37726     -9.54010     -4.79197         0.002632      0.000153     -0.000731
     -3.64225     -2.83687     -0.28372        -0.000515     -0.000936      0.001879
     -3.85619     -3.72954     -4.31091         0.001306      0.001071      0.001122
     -7.27938     -1.00679     -1.36527        -0.000764      0.002884     -0.002008
 -----------------------------------------------------------------------------------
    total drift:                                0.000107      0.001545     -0.005724
```

The levels, in eV, are:

```
on the mesh  k = 0.5000 0.0000 0.5000  spin 1  highest filled 0.5305  lowest empty 1.5381
on the mesh  k = 0.5000 0.5000 0.5000  spin 1  highest filled 0.5061  lowest empty 1.5126
at an edge   k = 0.3333 0.0000 0.3333  spin 1  highest filled 0.5249  lowest empty 1.5369
at an edge   k = 0.3333 -0.3333 0.3333  spin 1  highest filled 0.5135  lowest empty 1.5213
at an edge   k = 0.3333 0.0000 0.3333  spin 2  highest filled 0.5198  lowest empty 3.7044
at an edge   k = 0.3333 -0.3333 0.3333  spin 2  highest filled 0.5068  lowest empty 3.6784
```

The gap is 1.5126 − 0.5305 = 0.9821 eV.

At a misfit of +2.0% the points were:

```
point 1
DAV:  21    -0.627301235068E+03   -0.92031E-06   -0.76064E-06  6672   0.115E-02
   1 F= -.62730124E+03 E0= -.62730124E+03  d E =-.135692-121  mag=    -1.0000
  in kB      -0.29082    -2.16897    -3.49213    -0.32242    -0.12769    -0.80435
  largest force 47.4 meV/Å
point 2
DAV:  14    -0.627304238109E+03   -0.19219E-06   -0.41609E-06  4920   0.846E-03
   1 F= -.62730424E+03 E0= -.62730424E+03  d E =-.938621E-98  mag=    -1.0000
  in kB      -0.60495    -2.63146    -3.99981    -0.46471    -0.12871    -0.73917
  largest force 38.0 meV/Å
point 3
DAV:  11    -0.627304899353E+03    0.92146E-06   -0.17509E-06  3960   0.766E-03
   1 F= -.62730490E+03 E0= -.62730490E+03  d E =-.378946-102  mag=    -1.0000
  in kB      -1.09304    -2.56433    -3.92866    -0.32954     0.09007    -0.85499
  largest force 74.3 meV/Å
point 4
DAV:  14    -0.627304150159E+03   -0.48515E-06   -0.16389E-05  9088   0.156E-02
   1 F= -.62730415E+03 E0= -.62730415E+03  d E =-.877186E-96  mag=    -1.0000
  in kB      -0.40926    -2.52090    -3.79079    -0.42874    -0.11862    -0.53135
  largest force 79.7 meV/Å
point 5
DAV:  12    -0.627306270706E+03   -0.12443E-05   -0.10871E-05  7512   0.114E-02
   1 F= -.62730627E+03 E0= -.62730627E+03  d E =-.985153E-99  mag=    -1.0000
  in kB      -0.66183    -2.49611    -3.79383    -0.39004    -0.02790    -0.77033
  largest force 6.9 meV/Å
```

The last point's cell, positions and forces are:

```
  volume of cell :     1021.03
      direct lattice vectors                 reciprocal lattice vectors
    -2.024817888-10.440485847  0.000596042     0.000519651 -0.095879540  0.038946158
   -10.205520921 -0.089112175 -0.083210452    -0.098320591  0.019069377  0.020592756
    -2.774256924 -3.920682324 -9.615109583     0.000850912 -0.000170973 -0.104178773

 POSITION                                       TOTAL-FORCE (eV/Angst)
 -----------------------------------------------------------------------------------
     -9.49728     -1.42341     -3.11231        -0.000312     -0.000443     -0.000358
     -8.84557    -11.05198     -9.45001         0.000424     -0.000360      0.000085
     -9.33193     -9.09088     -2.66936         0.001029      0.000606      0.001081
     -8.42235    -10.49278     -5.80223         0.000711      0.000447     -0.000492
    -11.25878    -12.29462     -6.69008        -0.000367      0.000127     -0.000388
     -3.77308    -10.02289     -0.23069         0.000295     -0.000236      0.001240
     -3.19489     -8.82810     -1.73882        -0.001110     -0.000064     -0.001238
     -3.60279    -10.18923     -5.31803        -0.000951     -0.001244     -0.000459
     -8.58242     -5.14395     -2.13997        -0.000297     -0.000632     -0.000527
    -12.13426     -7.40701     -4.12437         0.000895     -0.000190     -0.001244
    -11.44237     -8.73246     -7.59917         0.000049     -0.000039     -0.000838
    -13.52064    -11.12807     -9.57639        -0.000699     -0.000832     -0.000855
     -6.80255     -8.02843     -3.65201        -0.000208     -0.001064      0.001527
     -5.28726     -7.12821     -4.64139        -0.001369     -0.001737      0.002225
     -6.08886     -8.73024     -7.97481        -0.000486     -0.001175      0.000488
    -11.49039     -3.82011     -4.56090         0.001009      0.000328     -0.001550
     -5.72830     -5.17867     -7.63370         0.005125     -0.000433      0.000621
     -0.94679     -3.18719     -0.49936        -0.000478     -0.000466     -0.001401
     -3.53883     -5.14245     -1.87130         0.000229     -0.000657     -0.000125
     -9.71293     -5.66134     -7.04905        -0.000335     -0.000485     -0.001982
     -8.67788     -6.73511     -5.68334        -0.000526     -0.000207     -0.000705
     -6.26920     -3.49149     -0.42744        -0.000455     -0.002230     -0.000658
     -5.86498    -12.71547     -6.52051         0.000406      0.002342     -0.000056
     -7.13944    -10.51641     -0.17835         0.000899     -0.002617      0.001724
     -3.90276     -1.79727     -2.93872         0.001209      0.001033     -0.000489
     -6.72625     -3.42060     -4.67701        -0.000007      0.000022      0.000233
     -3.40530     -5.85168     -6.64587        -0.004583      0.001748     -0.001382
    -11.33838     -4.51851     -9.27875        -0.000598     -0.000026     -0.000554
    -11.17694    -11.04690     -9.61050         0.000132      0.000463      0.001107
     -3.65193     -8.72967     -7.81182         0.001608      0.006711      0.000742
    -10.39589     -6.18682     -3.12007        -0.001593     -0.001387      0.004578
     -8.53636    -12.73790     -6.99310         0.000013      0.001244      0.000186
    -11.29333    -10.16108     -5.03638        -0.001099      0.000812     -0.000302
     -3.53190     -2.96693     -0.39052         0.001106     -0.000939     -0.000162
     -3.76884     -3.99134     -4.44457        -0.000806      0.001369     -0.000275
     -7.05913     -1.11300     -1.53772         0.001140      0.000211      0.000203
 -----------------------------------------------------------------------------------
    total drift:                                0.003451      0.008339      0.010069
```

The levels, in eV, are:

```
on the mesh  k = 0.5000 0.0000 0.5000  spin 1  highest filled 0.2822  lowest empty 1.3279
on the mesh  k = 0.5000 0.5000 0.5000  spin 1  highest filled 0.2365  lowest empty 1.2932
at an edge   k = 0.3333 0.0000 0.3333  spin 1  highest filled 0.2810  lowest empty 1.3256
at an edge   k = 0.3333 -0.3333 0.3333  spin 1  highest filled 0.2436  lowest empty 1.3016
at an edge   k = 0.3333 0.0000 0.3333  spin 2  highest filled 0.2741  lowest empty 3.4383
at an edge   k = 0.3333 -0.3333 0.3333  spin 2  highest filled 0.2354  lowest empty 3.4025
```

The gap is 1.2932 − 0.2822 = 1.0110 eV.

The stress that the unstrained cell keeps does work on any strain, which would favour one sign. So the strain energy is the energy less V₀ σ₀:ε, where ε is the whole strain of the relaxed cell. Together, the points are:

| misfit (%) | energy (meV/atom) | strain energy (meV/atom) | from the elastic tensor (meV/atom) | mean tension in the plane (GPa) | strain along the normal (%) | space group | gap (eV) | cell's moment (μB) | largest atom's moment (μB) |
| --- | --- | --- | --- | --- | --- | --- | --- | --- | --- |
| -2.0 | 1.18 | 1.18 | 1.11 | -0.351 | 2.42 | P1 | 0.982 | 1.00 | 0.33 |
| 0.0 | 0.00 | 0.00 | 0.00 | 0.000 | 0.00 | P1 | 1.019 | 1.00 | 0.33 |
| 2.0 | 1.04 | 1.04 | 1.11 | 0.276 | -2.35 | P1 | 1.011 | 1.00 | 0.32 |

The elastic tensor gives this plane a biaxial modulus M of 15.9 GPa, an energy of M e² per volume, and a strain along the normal of -1.18 e. The strain energies depart from that as the response stops being linear.

A strain can split a band edge or change which band it is, so the gap's slope is given for each side, from the unstrained point and the nearest other. For each 1% by which the misfit rises it is +18 meV when squeezed and -4 meV when stretched.

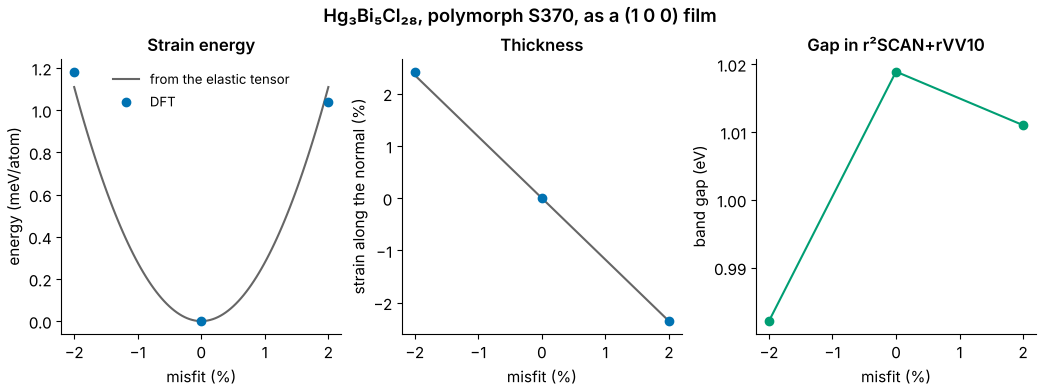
The strain energy of polymorph S370 when its (1 0 0) plane is stretched or squeezed equally in all directions (left), and its strain along the normal (middle) and its gap in DFT (right). The grey lines are what the elastic tensor predicts.

### How far to trust it

The error bars are those of the fits, and leave out the functional's error and the effect of temperature. These runs follow this polymorph alone, in its own cell and symmetry, so they would miss most transitions. These gaps are those of r²SCAN+rVV10, which are usually too small, so their changes mean more than their sizes.

## Ideal strength of Hg3Bi5Cl28, polymorph S370

The ideal strength is the highest stress that a perfect crystal bears before it gives way. A real one fails at its flaws far sooner, but the ideal strength sets the limit, and shows which bonds go first and whether shear or tension is the easier way to fail.

The settings and the unstrained structure are those of the elastic constants: VASP with plane waves up to 600 eV and r²SCAN+rVV10, in a cell of 36 atoms with a 2×2×2 k-mesh. There is no spin–orbit coupling. The spins are in the lowest collinear order that fits this cell. A larger cell may hold a lower one. A load is applied in steps, each to the last one's relaxed cell. One strain is imposed, and the other five and the atoms relax until those stresses match the unstrained cell's, to forces under 10 meV/Å, or 20 after eight points. A relaxation starts from a guess in the open learned potential PET-OMat, where that stays near the start. That guess could break a bond too soon, so where the stress falls by over 3% straight after its highest, the step is done again without it. A load ends once its stress has fallen by about 2% from its highest, or after twelve steps, or at a step that doesn't settle. So only the first peak is found, which may be a slip or a change of structure rather than a fracture. The first pull is across the most widely spaced planes. The shear slides the most widely spaced planes along their shortest repeat, in one sense only. The cell keeps whatever symmetry the load leaves it, so a weaker way of failing that breaks that symmetry, or needs a larger cell, would be missed. The numbers of k-points and of points in the Fourier grids stay as they were, so along a stretch the k-mesh gets finer and the grids coarser.

For each point the listings have VASP's last cycle, its energy in eV and its stress, and then the largest force. The stress is in kbar, in the order xx, yy, zz, xy, yz, zx, and is positive in compression. In the tables it is multiplied by −0.1 and resolved on the load. It is the true stress, and the strain is the engineering one. Normal stresses first have the finite basis's offset taken off, which is 0.050 GPa, with tension positive, times the unstrained volume over the cell's own. The unstrained cell keeps a stress of 0.001 0.002 0.001 -0.001 0.001 -0.001 GPa, with tension positive and in the order xx, yy, zz, yz, xz, xy. Indices are the conventional cell's, and Cartesian directions refer to the frame that has x along a and y in the plane of a and b. The unstrained cell's last point was:

```
DAV:  14    -0.627343841029E+03    0.55297E-09   -0.42158E-09  3432   0.470E-04
   1 F= -.62734384E+03 E0= -.62734384E+03  d E =-.119866-110  mag=    -1.0000
  in kB      -0.50827    -0.52317    -0.51210     0.01257     0.00510    -0.00877
```

Gaps are followed on the k-mesh alone, whose points are in the calculated cell's reciprocal vectors, so the true one may be smaller.

The levels, in eV, are:

```
on the mesh  k = 0.5000 0.0000 0.5000  spin 1  highest filled 0.3928  lowest empty 1.4412
on the mesh  k = 0.5000 0.5000 0.5000  spin 1  highest filled 0.3645  lowest empty 1.4117
```

The gap is 1.4117 − 0.3928 = 1.0189 eV.

### The pull across (1 0 0)

In Cartesian axes the pull is along (0.96, -0.19, -0.20). Each step adds a strain of 4% to the last cell.

Step 1:

```
point 1
DAV:  20    -0.626927809930E+03    0.14667E-05   -0.25188E-06  4336   0.897E-03
   1 F= -.62692781E+03 E0= -.62692781E+03  d E =-.164490E-43  mag=    -1.0000
  in kB     -32.69212   -10.47757   -12.52667     0.66667     0.86095     1.02875
  largest force 728.1 meV/Å
point 2
DAV:  14    -0.627134112758E+03   -0.48596E-07   -0.12849E-05  7752   0.146E-02
   1 F= -.62713411E+03 E0= -.62713411E+03  d E =-.141974-165  mag=    -1.0000
  in kB       0.65147    -1.65834    -0.48304     0.36488    -1.19099     1.77006
  largest force 1224.1 meV/Å
point 3
DAV:  13    -0.627251745937E+03   -0.10662E-05   -0.92799E-06  6872   0.106E-02
   1 F= -.62725175E+03 E0= -.62725175E+03  d E =-.149275E-88  mag=    -1.0000
  in kB       1.75616     0.28633     1.56237     1.70575    -0.68863     0.96520
  largest force 283.8 meV/Å
point 4
DAV:  16    -0.627237227802E+03   -0.20611E-06   -0.23048E-06  4000   0.111E-02
   1 F= -.62723723E+03 E0= -.62723723E+03  d E =-.142117E-98  mag=    -1.0000
  in kB     -13.62151    -3.14289    -3.94556     0.21828    -0.51503     1.32044
  largest force 402.1 meV/Å
point 5
DAV:  14    -0.627291016300E+03   -0.33114E-06   -0.14734E-05  7888   0.171E-02
   1 F= -.62729102E+03 E0= -.62729102E+03  d E =-.370350-111  mag=    -1.0000
  in kB      -5.07779    -1.03864    -0.79081     0.77658    -0.02629     0.85372
  largest force 52.4 meV/Å
point 6
DAV:  11    -0.627296238231E+03    0.74615E-06   -0.17756E-05  7488   0.203E-02
   1 F= -.62729624E+03 E0= -.62729624E+03  d E =-.136190-110  mag=    -1.0000
  in kB      -4.24550    -0.52449    -0.49028     0.66329    -0.06510     0.74969
  largest force 43.6 meV/Å
point 7
DAV:  16    -0.627295361394E+03   -0.13213E-07   -0.25761E-06  4208   0.703E-03
   1 F= -.62729536E+03 E0= -.62729536E+03  d E =-.909412-107  mag=    -1.0000
  in kB      -3.89484    -0.80951    -0.60015     0.51784    -0.19309     0.68060
  largest force 41.4 meV/Å
point 8
DAV:  16    -0.627297687348E+03    0.24570E-06   -0.96517E-06  4848   0.123E-02
   1 F= -.62729769E+03 E0= -.62729769E+03  d E =-.200221-105  mag=    -1.0000
  in kB      -4.05872    -0.80903    -0.79914     0.63187    -0.14234     0.71808
  largest force 22.3 meV/Å
point 9
DAV:  13    -0.627297823342E+03   -0.14526E-05   -0.10983E-06  3824   0.719E-03
   1 F= -.62729782E+03 E0= -.62729782E+03  d E =-.546526-104  mag=    -1.0000
  in kB      -3.84205    -0.48878    -0.50445     0.73284    -0.12870     0.74602
  largest force 14.4 meV/Å
```

The last point's cell, positions and forces are:

```
  volume of cell :     1015.81
      direct lattice vectors                 reciprocal lattice vectors
    -1.922782190-10.026543003 -0.003280810    -0.000470703 -0.099658177  0.040252542
   -10.752480464  0.120718055  0.173139795    -0.092502863  0.017733107  0.018621186
    -2.610192610 -3.773456979 -9.372935221    -0.001708577  0.000362455 -0.106360278

 POSITION                                       TOTAL-FORCE (eV/Angst)
 -----------------------------------------------------------------------------------
     -9.79096     -1.18464     -2.86498        -0.000869     -0.001144      0.000749
     -9.02531    -10.48222     -9.09003         0.003219      0.000486      0.001001
     -9.44197     -8.50795     -2.36987         0.000097     -0.000667     -0.001862
     -8.59822     -9.87676     -5.51383        -0.004795      0.000281      0.001118
    -11.40724    -11.71321     -6.37668        -0.002551     -0.002927      0.000948
     -3.86089     -9.65403     -0.14477         0.002324      0.002792     -0.005490
     -3.20087     -8.57568     -1.70384        -0.000932     -0.001188      0.001661
     -3.25994     -9.83180     -5.32475        -0.004752     -0.003732      0.003141
     -8.96825     -4.59129     -1.83832         0.000343     -0.000652     -0.002605
    -12.48923     -6.93391     -3.75492        -0.004460     -0.001076     -0.001757
    -11.71084     -8.13655     -7.32354        -0.003236      0.002463      0.002104
    -13.74676    -10.58833     -9.17515        -0.000172      0.001197     -0.000195
     -6.79746     -7.61863     -3.34042         0.010237      0.005766     -0.004385
     -5.23785     -6.92982     -4.41794        -0.012573     -0.004378      0.005559
     -5.94252     -8.50435     -7.74408        -0.008199      0.000968     -0.000927
    -12.12482     -3.34962     -4.20999        -0.003523     -0.002562      0.001570
     -5.75786     -4.96615     -7.26258        -0.000032     -0.000063      0.002423
     -1.05589     -3.09396     -0.56907         0.001165     -0.001292      0.002653
     -3.74422     -4.97275     -1.83167        -0.001345     -0.001925     -0.000251
     -9.88402     -5.26908     -6.56469         0.001501     -0.001200     -0.000452
     -8.81859     -6.32399     -5.20473         0.000268      0.000648     -0.003239
     -6.39056     -3.31037     -0.19192        -0.006888     -0.000519      0.001033
     -5.97814    -11.97233     -6.34668         0.002085     -0.000035     -0.000326
     -5.36983      0.00515      0.03035         0.002144      0.001274     -0.000508
     -4.00792     -1.58548     -2.79857         0.001645      0.001246     -0.000030
     -6.84988     -3.20529     -4.33853        -0.000545     -0.000372     -0.000671
     -3.35936     -5.64849     -6.48289        -0.000391     -0.003063     -0.006825
    -11.48993     -4.29283     -8.86344         0.001625      0.000311     -0.003002
    -11.37734    -10.48607     -9.22559         0.001443      0.003791      0.003638
     -3.43851     -8.45765     -7.75094        -0.001336     -0.002371      0.001636
    -10.80884     -5.60011     -2.80959         0.007737      0.001743      0.000381
     -8.66436    -12.12430     -6.69314        -0.001245      0.001164      0.001283
    -11.48108     -9.52248     -4.81666         0.010674     -0.002661     -0.000596
     -3.67183     -2.83862     -0.28861         0.009866      0.002532     -0.002808
     -3.86955     -3.74343     -4.32983         0.004714      0.004315      0.001700
     -7.32977     -0.99126     -1.34471        -0.003242      0.000851      0.003332
 -----------------------------------------------------------------------------------
    total drift:                                0.004700     -0.001333      0.006676
```

The levels, in eV, are:

```
on the mesh  k = 0.5000 0.0000 0.5000  spin 1  highest filled 0.3075  lowest empty 1.3370
on the mesh  k = 0.5000 0.5000 0.5000  spin 1  highest filled 0.2783  lowest empty 1.3134
```

The gap is 1.3134 − 0.3075 = 1.0059 eV.

Step 2:

```
point 1
DAV:  23    -0.626800619477E+03    0.37707E-06   -0.14054E-06  3848   0.764E-03
   1 F= -.62680062E+03 E0= -.62680062E+03  d E =-.351312E-43  mag=    -1.0000
  in kB     -34.60256   -10.06391   -12.44053     1.37688     0.76309     1.95219
  largest force 756.4 meV/Å
point 2
DAV:  14    -0.627021212731E+03    0.78762E-06   -0.11039E-05  7416   0.141E-02
   1 F= -.62702121E+03 E0= -.62702121E+03  d E =-.100714E-23  mag=    -1.0000
  in kB      -3.72257    -1.52009    -0.57342     1.29261    -1.27678     1.92742
  largest force 1077.4 meV/Å
point 3
DAV:  13    -0.627108743925E+03   -0.54397E-06   -0.10697E-05  7120   0.107E-02
   1 F= -.62710874E+03 E0= -.62710874E+03  d E =-.146720E-76  mag=    -1.0000
  in kB      -1.90850     0.46050     1.72905     2.59290    -0.82049     1.34599
  largest force 298.7 meV/Å
point 4
DAV:  15    -0.627112288801E+03    0.14899E-05   -0.80738E-06  5672   0.187E-02
   1 F= -.62711229E+03 E0= -.62711229E+03  d E =-.578147E-77  mag=    -1.0000
  in kB     -14.59312    -2.84015    -3.60386     0.77324    -0.45699     2.11524
  largest force 467.3 meV/Å
point 5
DAV:  15    -0.627152701818E+03    0.42824E-06   -0.62790E-06  5824   0.109E-02
   1 F= -.62715270E+03 E0= -.62715270E+03  d E =-.215126E-76  mag=    -1.0000
  in kB      -7.18689    -0.43244    -0.61005     1.00559     0.22745     1.14143
  largest force 133.1 meV/Å
point 6
DAV:  13    -0.627149757498E+03   -0.10235E-05   -0.52633E-06  5032   0.158E-02
   1 F= -.62714976E+03 E0= -.62714976E+03  d E =-.608488E-71  mag=    -1.0000
  in kB      -4.77116    -0.04481     0.19129     1.61455    -0.43224     1.14351
  largest force 135.2 meV/Å
point 7
DAV:  14    -0.627161815130E+03   -0.53072E-06   -0.50909E-06  4920   0.865E-03
   1 F= -.62716182E+03 E0= -.62716182E+03  d E =-.136961E-76  mag=    -1.0000
  in kB      -7.04046    -0.64262    -0.50588     1.11844    -0.18808     1.31306
  largest force 26.1 meV/Å
point 8
DAV:  13    -0.627164518305E+03   -0.75153E-07   -0.30212E-06  4144   0.988E-03
   1 F= -.62716452E+03 E0= -.62716452E+03  d E =-.442350E-74  mag=    -1.0000
  in kB      -6.25637    -0.63779    -0.69659     1.24712    -0.27248     1.36007
  largest force 63.7 meV/Å
point 9
DAV:  11    -0.627166128688E+03   -0.37458E-06   -0.10655E-05  6896   0.149E-02
   1 F= -.62716613E+03 E0= -.62716613E+03  d E =-.405114E-74  mag=    -1.0000
  in kB      -6.42202    -0.83145    -0.93317     1.20683    -0.19026     1.32309
  largest force 33.6 meV/Å
point 10
DAV:  11    -0.627167423456E+03   -0.86250E-06   -0.28735E-06  4064   0.862E-03
   1 F= -.62716742E+03 E0= -.62716742E+03  d E =-.152562E-74  mag=    -1.0000
  in kB      -6.43147    -0.64650    -0.66866     1.11359    -0.31278     1.25730
  largest force 27.4 meV/Å
point 11
DAV:  14    -0.627166614350E+03    0.88706E-06   -0.33075E-06  4592   0.960E-03
   1 F= -.62716661E+03 E0= -.62716661E+03  d E =-.219950-100  mag=    -1.0000
  in kB      -5.56510     0.02993     0.06273     0.83172    -0.48343     1.23852
  largest force 86.5 meV/Å
point 12
DAV:  12    -0.627168874834E+03    0.16479E-05   -0.63777E-06  5264   0.131E-02
   1 F= -.62716887E+03 E0= -.62716887E+03  d E =-.225589E-76  mag=    -1.0000
  in kB      -6.30623    -0.75403    -0.89077     1.02956    -0.18254     1.16273
  largest force 29.0 meV/Å
point 13
DAV:  11    -0.627170384688E+03   -0.11120E-05   -0.36699E-06  4576   0.887E-03
   1 F= -.62717038E+03 E0= -.62717038E+03  d E =-.105189E-87  mag=    -1.0000
  in kB      -5.36142    -0.32887    -0.39521     1.06513    -0.30408     1.25900
  largest force 22.0 meV/Å
point 14
DAV:  11    -0.627170512717E+03   -0.10384E-06   -0.10938E-05  6936   0.168E-02
   1 F= -.62717051E+03 E0= -.62717051E+03  d E =-.319253-108  mag=    -1.0000
  in kB      -4.84429    -0.18069    -0.02276     1.06577    -0.50021     1.24222
  largest force 75.4 meV/Å
point 15
DAV:  11    -0.627171507955E+03    0.41768E-06   -0.44294E-06  4528   0.109E-02
   1 F= -.62717151E+03 E0= -.62717151E+03  d E =-.472212E-91  mag=    -1.0000
  in kB      -5.76318    -0.59671    -0.71842     1.08645    -0.19504     1.11744
  largest force 15.8 meV/Å
point 16
DAV:  10    -0.627172333938E+03   -0.59913E-06   -0.13709E-05  6944   0.141E-02
   1 F= -.62717233E+03 E0= -.62717233E+03  d E =-.744968E-96  mag=    -1.0000
  in kB      -5.78401    -0.81796    -0.83248     1.06390    -0.24747     1.10130
  largest force 14.3 meV/Å
```

The last point's cell, positions and forces are:

```
  volume of cell :     1032.75
      direct lattice vectors                 reciprocal lattice vectors
    -1.879889407 -9.890621004 -0.007031028    -0.000530338 -0.101034047  0.040740306
   -11.078965251  0.228342965  0.422059182    -0.089281531  0.016957794  0.016539939
    -2.439317861 -3.747422718 -9.325186414    -0.004040494  0.000843690 -0.106518580

 POSITION                                       TOTAL-FORCE (eV/Angst)
 -----------------------------------------------------------------------------------
     -9.96812     -1.05053     -2.71584         0.002820      0.001435     -0.000271
     -9.07393    -10.27828     -8.80002         0.001213     -0.003233      0.004749
     -9.58653     -8.25589     -2.20380        -0.000932     -0.008244     -0.001646
     -8.70653     -9.77204     -5.19895        -0.007102     -0.002248     -0.002242
    -11.52428    -11.48586     -6.15700         0.004253      0.000525     -0.003685
     -3.85008     -9.53726     -0.15611        -0.002615     -0.001447     -0.001514
     -3.12202     -8.55903     -1.74707         0.000184      0.000975      0.002170
     -3.05773     -9.62757     -5.55197         0.005022     -0.001647      0.007602
     -9.20356     -4.36008     -1.62232         0.000704      0.000466     -0.001343
    -12.68489     -6.74812     -3.53356         0.004684     -0.002484     -0.001512
    -11.62009     -7.92318     -7.10292         0.007252      0.000780     -0.004147
    -11.36851     -6.61179      0.36639         0.006829     -0.002414     -0.001872
     -6.66365     -7.48057     -3.06822        -0.011446     -0.006717      0.005267
     -5.22666     -6.88239     -4.33511         0.008436      0.005669     -0.007047
     -6.02331     -8.41418     -7.66592        -0.007813      0.004132     -0.002629
    -12.48726     -3.13070     -3.87959        -0.002610      0.001021     -0.000569
     -5.76065     -4.88034     -7.15256         0.001730      0.001093     -0.003917
     -1.07211     -3.15507     -0.39825        -0.004570      0.006193     -0.003682
     -3.80706     -4.92268     -1.79141        -0.000573      0.002285      0.003003
     -9.77060     -5.11271     -6.34289        -0.003706      0.004303     -0.002105
     -8.88358     -6.22922     -4.91565         0.002047     -0.001734     -0.000530
     -6.47382     -3.22689     -0.11658         0.007382      0.003839     -0.000203
     -6.10759    -11.73781     -6.28029        -0.001900     -0.003031      0.000747
     -7.34965     -9.82095      0.05864         0.001474     -0.003691      0.001904
     -4.07212     -1.51647     -2.75189        -0.003084     -0.001002      0.002309
     -6.91786     -3.24959     -4.14386         0.003983      0.004292     -0.002317
     -3.37524     -5.63680     -6.36518         0.003281     -0.001147     -0.003276
    -11.40149     -4.19059     -8.68467         0.001286     -0.002459      0.000596
    -11.43310    -10.21438     -8.95008        -0.003856      0.001574     -0.000178
     -3.26812     -8.37775     -7.73312         0.001864     -0.002291      0.007438
    -11.05166     -5.36991     -2.57750        -0.001924     -0.003178     -0.000891
     -8.77195    -11.99919     -6.49062        -0.002421      0.003242      0.002136
    -11.48984     -9.23398     -4.69971         0.001241     -0.002804      0.002864
     -3.83226     -2.83246     -0.15837        -0.006373     -0.002842      0.003009
     -3.91479     -3.65313     -4.22873        -0.001740      0.002338      0.002263
     -7.49061     -0.87281     -1.28131        -0.003019      0.008448     -0.000480
 -----------------------------------------------------------------------------------
    total drift:                               -0.002231     -0.000741      0.001706
```

The levels, in eV, are:

```
on the mesh  k = 0.5000 0.0000 0.5000  spin 1  highest filled 0.2038  lowest empty 1.1802
on the mesh  k = 0.5000 0.5000 0.5000  spin 1  highest filled 0.1811  lowest empty 1.1577
```

The gap is 1.1577 − 0.2038 = 0.9539 eV.

Step 3:

```
point 1
DAV:  23    -0.626656854023E+03    0.58427E-06   -0.18642E-06  4168   0.729E-03
   1 F= -.62665685E+03 E0= -.62665685E+03  d E =-.527520E-50  mag=    -1.0000
  in kB     -33.20217    -9.51196   -12.47866     1.64915     0.79380     2.24134
  largest force 715.2 meV/Å
point 2
DAV:  15    -0.626897519106E+03    0.50451E-06   -0.15783E-06  3856   0.716E-03
   1 F= -.62689752E+03 E0= -.62689752E+03  d E =-.472664E-46  mag=    -1.0000
  in kB      -4.48173    -0.93339    -0.05680     1.56912    -1.21797     1.76935
  largest force 810.6 meV/Å
point 3
DAV:  13    -0.626951892701E+03   -0.17629E-05   -0.15918E-05  7848   0.142E-02
   1 F= -.62695189E+03 E0= -.62695189E+03  d E =-.414754E-53  mag=    -1.0000
  in kB      -4.10818     0.56566     1.49944     2.63301    -0.50816     1.40320
  largest force 256.2 meV/Å
point 4
DAV:  15    -0.626973652324E+03   -0.42770E-06   -0.29875E-06  4112   0.978E-03
   1 F= -.62697365E+03 E0= -.62697365E+03  d E =-.189080E-76  mag=    -1.0000
  in kB     -13.02415    -2.05822    -2.58035     0.97391    -0.26134     1.91751
  largest force 321.4 meV/Å
point 5
DAV:  15    -0.627000371733E+03   -0.16040E-05   -0.50608E-06  5352   0.116E-02
   1 F= -.62700037E+03 E0= -.62700037E+03  d E =-.278909E-76  mag=    -1.0000
  in kB      -8.56067    -1.16251    -1.42833     0.92697     0.12052     1.36586
  largest force 192.4 meV/Å
point 6
DAV:  14    -0.626995083907E+03   -0.41554E-06   -0.27373E-06  4440   0.895E-03
   1 F= -.62699508E+03 E0= -.62699508E+03  d E =-.676494E-81  mag=    -1.0000
  in kB      -3.95979    -0.26069    -0.22631     1.68075     0.05586     1.31340
  largest force 180.8 meV/Å
point 7
DAV:  14    -0.627011101086E+03    0.32807E-06   -0.48614E-06  5040   0.109E-02
   1 F= -.62701110E+03 E0= -.62701110E+03  d E =-.171549E-75  mag=    -1.0000
  in kB      -7.12117    -0.67596    -0.38536     1.21459    -0.24265     1.40130
  largest force 68.3 meV/Å
point 8
DAV:  11    -0.627015644454E+03   -0.69422E-06   -0.45885E-06  5000   0.128E-02
   1 F= -.62701564E+03 E0= -.62701564E+03  d E =-.357633E-80  mag=    -1.0000
  in kB      -6.88073    -0.89704    -0.90171     1.25937    -0.09166     1.55026
  largest force 95.0 meV/Å
point 9
DAV:  14    -0.627020462769E+03    0.65636E-07   -0.22133E-06  4096   0.101E-02
   1 F= -.62702046E+03 E0= -.62702046E+03  d E =-.289208E-82  mag=    -1.0000
  in kB      -6.49092    -0.95060    -1.06656     1.22548     0.03652     1.50218
  largest force 101.8 meV/Å
point 10
DAV:  14    -0.627027614339E+03   -0.41805E-06   -0.52166E-06  4752   0.120E-02
   1 F= -.62702761E+03 E0= -.62702761E+03  d E =-.341641E-91  mag=    -1.0000
  in kB      -6.10718    -0.78754    -0.86619     1.16574    -0.16539     1.30220
  largest force 57.4 meV/Å
point 11
DAV:  14    -0.627032125011E+03   -0.96869E-06   -0.70152E-06  5928   0.126E-02
   1 F= -.62703213E+03 E0= -.62703213E+03  d E =-.114958-113  mag=    -1.0000
  in kB      -5.66700    -0.90423    -1.17263     1.08742     0.00774     1.02391
  largest force 219.2 meV/Å
point 12
DAV:  13    -0.627033208244E+03   -0.17953E-05   -0.38931E-06  4616   0.112E-02
   1 F= -.62703321E+03 E0= -.62703321E+03  d E =-.495886-114  mag=    -1.0000
  in kB      -5.94247    -0.45975    -0.32011     0.99171    -0.72860     1.05852
  largest force 255.6 meV/Å
point 13
DAV:  14    -0.627035820387E+03    0.24608E-06   -0.13702E-06  3968   0.861E-03
   1 F= -.62703582E+03 E0= -.62703582E+03  d E =-.933242-108  mag=    -1.0000
  in kB      -5.60566    -0.58930    -0.77985     0.92760    -0.12482     1.26907
  largest force 83.1 meV/Å
point 14
DAV:  23    -0.627035820710E+03    0.33469E-08   -0.13864E-06  3904   0.735E-03
   1 F= -.62703582E+03 E0= -.62703582E+03  d E =-.135786-110  mag=    -1.0000
  in kB      -5.63683    -0.61725    -0.81626     0.93074    -0.12573     1.26980
  largest force 83.8 meV/Å
point 15
DAV:  11    -0.627035152414E+03   -0.10908E-05   -0.59304E-06  5544   0.101E-02
   1 F= -.62703515E+03 E0= -.62703515E+03  d E =-.181930-111  mag=    -1.0000
  in kB      -5.28410    -0.75412    -0.73763     0.86177    -0.41417     1.19651
  largest force 104.5 meV/Å
point 16
DAV:  11    -0.627036851871E+03   -0.44631E-06   -0.37588E-06  4872   0.896E-03
   1 F= -.62703685E+03 E0= -.62703685E+03  d E =-.206668-106  mag=    -1.0000
  in kB      -5.76368    -0.65265    -0.62577     1.00033    -0.14000     1.07040
  largest force 28.6 meV/Å
point 17
DAV:  10    -0.627037518399E+03   -0.10426E-05   -0.12928E-05  6480   0.145E-02
   1 F= -.62703752E+03 E0= -.62703752E+03  d E =-.437595E-95  mag=    -1.0000
  in kB      -5.66179    -0.69225    -0.69770     1.00939    -0.22653     1.05902
  largest force 6.3 meV/Å
```

The last point's cell, positions and forces are:

```
  volume of cell :     1043.16
      direct lattice vectors                 reciprocal lattice vectors
    -1.751950166 -9.612651894 -0.047135589    -0.001346726 -0.103986041  0.041179343
   -11.377905142  0.427254972  0.706801788    -0.086421820  0.015681394  0.014149342
    -2.208461867 -3.692521851 -9.396578282    -0.006493813  0.001701160 -0.105563983

 POSITION                                       TOTAL-FORCE (eV/Angst)
 -----------------------------------------------------------------------------------
    -11.89269    -10.45020     -2.58627         0.000045     -0.000586      0.000939
     -9.06012     -9.84864     -8.51754        -0.000716      0.000455     -0.000519
     -9.66761     -7.76134     -2.15464         0.000810     -0.000878     -0.000950
     -8.72408     -9.48321     -4.93072        -0.000604      0.002016      0.001097
    -11.56278    -11.05892     -5.98479        -0.001661     -0.000674      0.001491
     -3.72534     -9.17405     -0.07151         0.002315      0.000056     -0.000220
     -2.88823     -8.46706     -1.74477        -0.001015     -0.001471      0.001103
     -2.79877     -9.41330     -5.73947        -0.001638     -0.000697      0.001448
     -9.40201     -4.00912     -1.39002         0.000379      0.000476      0.000233
    -12.86896     -6.41576     -3.31901        -0.001760      0.000382      0.000539
    -11.61918     -7.47584     -6.98111        -0.001857      0.002102     -0.000129
    -11.56729     -6.26827      0.53626        -0.002295     -0.001034     -0.000232
     -6.20887     -7.34515     -2.61827        -0.000639     -0.003825      0.004994
     -5.18736     -6.76997     -4.24286        -0.002105     -0.000536     -0.001474
     -5.78794     -8.20400     -7.77755         0.000843     -0.000303      0.000760
     -1.39934     -3.26369     -4.36330        -0.000199      0.000049     -0.001226
     -5.88936     -4.77100     -7.07333         0.001844     -0.002840      0.000588
     -1.01001     -3.00314     -0.43862         0.000394      0.002265     -0.002263
     -3.73798     -4.77195     -1.76503        -0.000818      0.000367     -0.000297
     -9.44705     -4.90935     -6.29216         0.000761     -0.000168      0.000206
     -9.07513     -6.00182     -4.64108         0.000316      0.000358     -0.000966
     -6.42991     -3.01569     -0.15435         0.002564      0.002190     -0.000028
     -6.16957    -11.35589     -6.27690        -0.000009     -0.001078     -0.000058
     -7.19261     -9.33054     -0.15431         0.003293      0.000418     -0.000382
     -3.99400     -1.40910     -2.78032         0.001579      0.001215      0.000313
     -6.91620     -3.22970     -3.93279        -0.000158     -0.000509     -0.000578
     -3.44323     -5.47788     -6.42648        -0.003730      0.000919     -0.004361
    -11.03565     -3.96907     -8.68317         0.001872      0.001378     -0.000319
    -11.41059     -9.78479     -8.77063         0.000480      0.000297      0.000713
     -2.99195     -8.16328     -7.87848        -0.000253     -0.000881     -0.000075
    -11.27863     -5.00308     -2.32508         0.000907      0.000023     -0.000709
     -8.80998    -11.67530     -6.29823        -0.000815      0.000808      0.002291
    -11.51433     -8.77817     -4.55759        -0.000813     -0.001206      0.001991
     -3.80011     -2.64258     -0.15338         0.001154      0.001008     -0.000339
     -3.90443     -3.57667     -4.20199        -0.000793     -0.001466     -0.002704
     -7.50455     -0.68164     -1.31914         0.002320      0.001368     -0.000878
 -----------------------------------------------------------------------------------
    total drift:                                0.000677      0.000853     -0.001694
```

The levels, in eV, are:

```
on the mesh  k = 0.0000 0.0000 0.0000  spin 1  highest filled 0.1187  lowest empty 1.1064
on the mesh  k = 0.0000 0.0000 0.5000  spin 1  highest filled 0.1150  lowest empty 1.0878
```

The gap is 1.0878 − 0.1187 = 0.9691 eV.

The table follows the longest of each kind of bond that the unstrained crystal has, which are the contacts within 1.2 times an atom's nearest distance and under 1 Å longer than the sum of the covalent radii, or else under 1.1 times that sum, counting only a cation's distances to anions. Together, the steps are:

| strain (%) | stress (GPa) | energy (meV/atom) | volume (Å³/atom) | space group | gap on the mesh (eV) | cell's moment (μB) | largest atom's moment (μB) | longest Bi–Cl (Å) | longest Hg–Cl (Å) |
| --- | --- | --- | --- | --- | --- | --- | --- | --- | --- |
| 0.00 | 0.001 | 0.00 | 27.918 | P1 | 1.019 | 1.00 | 0.33 | 3.055 | 2.821 |
| 4.00 | 0.366 | 1.28 | 28.217 | P1 | 1.006 | 1.00 | 0.33 | 3.086 | 2.796 |
| 8.17 | 0.575 | 4.76 | 28.688 | P1 | 0.954 | 1.00 | 0.33 | 3.068 | 2.809 |
| 12.55 | 0.559 | 8.51 | 28.977 | P1 | 0.969 | 1.00 | 0.33 | 3.062 | 2.856 |

In the relaxed steps the other five stresses stay within 0.016 GPa of the unstrained cell's. The first step's rise in stress over its strain is 9.1 GPa, where the elastic tensor, calculated separately, gives 9.3 for a very small one. The work of a step is the mean of stress times volume at its two ends, times its logarithmic strain, summed over the components. Up to step 2 that comes to 4.6 meV per atom, against a rise in energy of 4.8.

The highest stress is 0.57 GPa, at step 2, so the peak lies at a strain between 4.0 and 12.5%. If the curve bends downwards, no step rises by more than the one before it, so the peak is at most 2 × 0.575 − 0.366 = 0.78 GPa. The strength is then 0.57 to 0.78 GPa. At step 3 the bond that has stretched most in proportion, which need not be the longest, is Hg–Cl, from 2.47 Å at rest to 2.80.

### The shear on (1 0 0) along [0 −1 0]

In Cartesian axes the plane's normal is (0.96, -0.19, -0.20), and the side that it faces slides along (-0.19, -0.98, 0.00). Each step adds a strain of 5.3% to the last cell.

Step 1:

```
point 1
DAV:  22    -0.627289531452E+03   -0.13269E-05   -0.24328E-06  4016   0.791E-03
   1 F= -.62728953E+03 E0= -.62728953E+03  d E =-.359084-135  mag=    -1.0000
  in kB       0.63924    -1.88510    -0.65979     2.53733    -0.65533    -0.07853
  largest force 112.3 meV/Å
point 2
DAV:  15    -0.627278919857E+03    0.52365E-06   -0.22812E-06  4352   0.930E-03
   1 F= -.62727892E+03 E0= -.62727892E+03  d E =-.554181E-32  mag=    -1.0000
  in kB      -0.16642    -1.38045    -0.24152     3.03144    -0.10745    -0.53184
  largest force 202.4 meV/Å
point 3
DAV:  15    -0.627293126513E+03    0.43268E-06   -0.31538E-06  4808   0.118E-02
   1 F= -.62729313E+03 E0= -.62729313E+03  d E =-.371586-108  mag=    -1.0000
  in kB       0.69927    -1.71813    -0.44665     2.65113    -0.57961    -0.12517
  largest force 16.2 meV/Å
point 4
DAV:  11    -0.627294657307E+03   -0.24317E-06   -0.43575E-06  4840   0.131E-02
   1 F= -.62729466E+03 E0= -.62729466E+03  d E =-.164962-106  mag=    -1.0000
  in kB       0.66708    -1.70890    -0.47508     2.61930    -0.55236    -0.14592
  largest force 10.0 meV/Å
point 5
DAV:  10    -0.627295043096E+03   -0.20099E-06   -0.17443E-05  7600   0.194E-02
   1 F= -.62729504E+03 E0= -.62729504E+03  d E =-.523642-108  mag=    -1.0000
  in kB       0.52407    -1.66343    -0.57888     2.56883    -0.53474    -0.14155
  largest force 4.5 meV/Å
```

The last point's cell, positions and forces are:

```
  volume of cell :     1002.79
      direct lattice vectors                 reciprocal lattice vectors
    -1.956489511-10.158076224  0.035376438    -0.004886072 -0.097361848  0.040461330
   -10.331720428  0.544216390  0.061895665    -0.095697780  0.018499853  0.019538772
    -2.658261487 -3.787136820 -9.433973050    -0.000646189 -0.000243721 -0.105719960

 POSITION                                       TOTAL-FORCE (eV/Angst)
 -----------------------------------------------------------------------------------
     -9.53642     -0.86225     -2.95185         0.000154      0.000338     -0.001051
     -8.82228    -10.32147     -9.11821         0.000005     -0.003236     -0.000163
     -9.30241     -8.33549     -2.41516        -0.000498     -0.000116      0.001542
     -8.36636     -9.87728     -5.49644         0.001348      0.000949     -0.001179
    -11.25985    -11.49334     -6.44477        -0.000914      0.000025      0.000274
     -3.68216     -9.72108     -0.17042        -0.000288      0.000400      0.000884
     -3.12865     -8.63238     -1.76415        -0.000087     -0.000468      0.000597
     -3.42091     -9.94154     -5.24083         0.000443      0.001465     -0.000407
     -8.61860     -4.41321     -1.91216         0.000504      0.002442      0.001407
    -12.15097     -6.60322     -3.95139        -0.000106     -0.000503      0.000970
    -11.40509     -7.90024     -7.37375         0.001024      0.001956     -0.000873
    -13.52238    -10.27273     -9.26526         0.000121     -0.000437     -0.000748
     -6.73645     -7.50603     -3.40176         0.001125     -0.000741      0.000869
     -5.16962     -6.83237     -4.48933         0.000775      0.001066     -0.001100
     -5.96695     -8.40207     -7.80664        -0.000966     -0.000258     -0.001340
    -11.66520     -3.03803     -4.36170        -0.000033     -0.000335     -0.000895
     -5.71417     -4.86854     -7.38119         0.000860      0.000194     -0.000908
     -0.91622     -3.13704     -0.54161         0.000535      0.000872     -0.000544
     -3.68614     -4.89670     -1.85303        -0.000344      0.000258      0.000260
     -9.57270     -4.99828     -6.67801         0.000550      0.000298      0.000322
     -8.59596     -6.18284     -5.36319        -0.000019      0.000617      0.001949
     -6.23300     -3.02233     -0.21285        -0.001319     -0.000986     -0.000611
     -5.87405    -12.10139     -6.39617        -0.000218     -0.000417      0.000582
     -7.04064     -9.84007     -0.09317         0.001046     -0.004074      0.000148
     -3.86864     -1.53241     -2.88294        -0.000523      0.001499     -0.000496
     -6.78848     -3.06412     -4.47813        -0.000842     -0.000032      0.000594
     -3.34119     -5.59492     -6.56754        -0.003758     -0.002151      0.001099
    -11.20795     -3.91552     -8.96645         0.000863     -0.000950      0.001262
    -11.16342    -10.26883     -9.28869         0.000949     -0.000202     -0.001349
     -3.51430     -8.51943     -7.69477        -0.000064      0.000768     -0.000394
    -10.45758     -5.36890     -2.91956        -0.000718     -0.000694     -0.000507
     -8.55531    -12.08603     -6.75206        -0.000567      0.001173      0.000501
    -11.22240     -9.32536     -4.83656        -0.000109      0.001326      0.001080
     -3.48653     -2.72773     -0.36010         0.000914      0.002374     -0.001220
     -3.82831     -3.73005     -4.39144        -0.001641      0.000014      0.001435
     -7.06951     -0.69070     -1.41076         0.001795     -0.002436     -0.001989
 -----------------------------------------------------------------------------------
    total drift:                               -0.000778     -0.003268     -0.001145
```

The levels, in eV, are:

```
on the mesh  k = 0.5000 0.0000 0.5000  spin 1  highest filled 0.4422  lowest empty 1.4983
on the mesh  k = 0.5000 0.5000 0.5000  spin 1  highest filled 0.3984  lowest empty 1.4645
```

The gap is 1.4645 − 0.4422 = 1.0223 eV.

Step 2:

```
point 1
DAV:  20    -0.627036621561E+03    0.12675E-05   -0.28411E-06  4128   0.846E-03
   1 F= -.62703662E+03 E0= -.62703662E+03  d E =-.159075-106  mag=    -1.0000
  in kB      10.15461    -4.67697     1.19740    10.13724    -2.91456    -1.25088
  largest force 726.9 meV/Å
point 2
DAV:  15    -0.627133683623E+03   -0.14938E-05   -0.59144E-06  5120   0.126E-02
   1 F= -.62713368E+03 E0= -.62713368E+03  d E =-.427879E-94  mag=    -1.0000
  in kB       3.22388    -2.67489    -0.92735     3.83023    -1.37630     0.10624
  largest force 409.5 meV/Å
point 3
DAV:  14    -0.627104501940E+03   -0.44014E-06   -0.27764E-06  4816   0.959E-03
   1 F= -.62710450E+03 E0= -.62710450E+03  d E =-.324303E-49  mag=    -1.0000
  in kB      -3.08105    -1.96118    -1.44397     3.56127    -0.05206    -0.46258
  largest force 351.2 meV/Å
point 4
DAV:  14    -0.627157192282E+03   -0.49306E-06   -0.26485E-06  4408   0.101E-02
   1 F= -.62715719E+03 E0= -.62715719E+03  d E =-.133593-123  mag=    -1.0000
  in kB       1.86036    -2.90066    -1.00928     4.30955    -1.36419    -0.19976
  largest force 71.5 meV/Å
point 5
DAV:  14    -0.627166053743E+03   -0.81631E-06   -0.84406E-06  6192   0.145E-02
   1 F= -.62716605E+03 E0= -.62716605E+03  d E =-.285080-127  mag=    -1.0000
  in kB       0.95532    -2.47395    -0.67124     4.35383    -0.84469    -0.23351
  largest force 80.2 meV/Å
point 6
DAV:  12    -0.627168357600E+03    0.14593E-05   -0.61848E-06  5456   0.138E-02
   1 F= -.62716836E+03 E0= -.62716836E+03  d E =-.268342-127  mag=    -1.0000
  in kB       1.13981    -2.20943    -0.29523     4.44879    -0.86894    -0.29067
  largest force 29.6 meV/Å
point 7
DAV:  11    -0.627169092944E+03   -0.36044E-06   -0.19584E-06  4128   0.684E-03
   1 F= -.62716909E+03 E0= -.62716909E+03  d E =-.552393-126  mag=    -1.0000
  in kB       1.36334    -2.19336    -0.54033     4.37547    -0.94838    -0.22705
  largest force 25.4 meV/Å
point 8
DAV:   8    -0.627169586334E+03   -0.30697E-06   -0.13271E-05  6216   0.204E-02
   1 F= -.62716959E+03 E0= -.62716959E+03  d E =-.179492-123  mag=    -1.0000
  in kB       0.98311    -2.60582    -0.81271     4.33328    -0.96186    -0.19408
  largest force 12.6 meV/Å
point 9
DAV:  14    -0.627154364509E+03    0.62960E-06   -0.55573E-07  3840   0.616E-03
   1 F= -.62715436E+03 E0= -.62715436E+03  d E =-.531370-123  mag=    -1.0000
  in kB       1.19275    -1.65932     0.23976     3.90828    -0.87479    -0.21851
  largest force 102.4 meV/Å
point 10
DAV:  15    -0.627168724138E+03   -0.86061E-06   -0.46954E-06  5192   0.988E-03
   1 F= -.62716872E+03 E0= -.62716872E+03  d E =-.183586-118  mag=    -1.0000
  in kB       1.24541    -2.23651    -0.43747     4.22262    -0.93889    -0.21580
  largest force 17.4 meV/Å
```

The last point's cell, positions and forces are:

```
  volume of cell :     1000.72
      direct lattice vectors                 reciprocal lattice vectors
    -1.920196084 -9.999317273  0.063554496    -0.009818620 -0.097858759  0.041311717
   -10.362584865  1.116055867  0.180809737    -0.094218040  0.018210145  0.018439406
    -2.558592786 -3.713934789 -9.405634282    -0.001877551 -0.000311174 -0.105685635

 POSITION                                       TOTAL-FORCE (eV/Angst)
 -----------------------------------------------------------------------------------
     -9.50771     -0.34639     -2.86081         0.004047     -0.002948     -0.000553
     -8.81658     -9.76812     -8.89832        -0.001579     -0.002082      0.001173
     -9.23633     -7.74270     -2.23554         0.000364     -0.001366      0.000674
     -8.28255     -9.42584     -5.31384        -0.006104      0.002330      0.001433
    -11.24804    -10.86879     -6.28658         0.003451      0.000502      0.000855
     -3.52189     -9.58282     -0.11588         0.000857     -0.004117      0.000634
     -3.08671     -8.58050     -1.79562        -0.001795     -0.000613      0.001807
     -3.30048     -9.81290     -5.23247        -0.000424      0.000843     -0.000462
     -8.59926     -3.85409     -1.73790        -0.004430      0.010750      0.007446
    -12.11845     -5.95098     -3.85520         0.002349     -0.001904      0.000549
    -11.33719     -7.24577     -7.27066        -0.001983      0.001336      0.001316
    -13.51292     -9.59950     -9.11949        -0.000007     -0.001333     -0.001524
     -6.66856     -7.11425     -3.26690        -0.003925     -0.002251      0.012249
     -5.08929     -6.63095     -4.43729         0.008399      0.001392     -0.008762
     -5.84048     -8.15599     -7.78559         0.002526     -0.003068     -0.005893
    -11.72423     -2.40975     -4.23534         0.004265     -0.002539     -0.003039
     -5.75786     -4.63859     -7.27259        -0.007024      0.002770      0.002765
     -0.87622     -3.13647     -0.62308        -0.000225     -0.001342     -0.001073
     -3.81572     -4.68211     -1.84170         0.001745      0.002594     -0.002819
     -9.40075     -4.48875     -6.50021        -0.002642      0.001642      0.001128
     -8.52677     -5.73576     -5.17116        -0.000335      0.003610     -0.005638
     -6.15041     -2.59774     -0.08070         0.004635      0.000848     -0.004167
     -5.88806    -11.71441     -6.35096        -0.000654     -0.004833     -0.000518
     -6.85840     -9.32529     -0.12891        -0.003117     -0.004242     -0.003061
     -3.77708     -1.35527     -2.88628        -0.002805      0.003535      0.002554
     -6.79163     -2.74270     -4.34905         0.004072      0.000892     -0.001002
     -3.33889     -5.38539     -6.61017         0.004164     -0.001273     -0.000980
    -10.96769     -3.41411     -8.84043        -0.000442      0.003740     -0.001340
    -11.15491     -9.69203     -9.12136         0.004932      0.007467      0.002338
     -3.40491     -8.37131     -7.69906        -0.003277     -0.000360      0.002023
    -10.46330     -4.72303     -2.77080         0.000724     -0.013734     -0.010653
     -8.56719    -11.60930     -6.59435         0.002356      0.001397      0.001407
    -11.13688     -8.67635     -4.72117        -0.004584      0.000609      0.000879
     -3.40581     -2.52069     -0.36820        -0.006910     -0.000293      0.000973
     -3.85926     -3.56154     -4.39445         0.000167     -0.000374      0.005068
     -6.98765     -0.30357     -1.34936         0.003210      0.002416      0.004215
 -----------------------------------------------------------------------------------
    total drift:                               -0.004615     -0.002187      0.002803
```

The levels, in eV, are:

```
on the mesh  k = 0.5000 0.0000 0.5000  spin 2  highest filled 0.4397  lowest empty 3.5762
on the mesh  k = 0.0000 0.5000 0.5000  spin 1  highest filled 0.3880  lowest empty 1.5566
```

The gap is 1.5566 − 0.4397 = 1.1169 eV.

Step 3:

```
point 1
DAV:  20    -0.626863566039E+03    0.46055E-06   -0.45467E-06  5064   0.861E-03
   1 F= -.62686357E+03 E0= -.62686357E+03  d E =-.123049-153  mag=    -1.0000
  in kB       9.69617    -5.46239     1.34564    11.28901    -2.57266    -0.95993
  largest force 613.9 meV/Å
point 2
DAV:  15    -0.626940479042E+03   -0.17430E-05   -0.62232E-06  5384   0.109E-02
   1 F= -.62694048E+03 E0= -.62694048E+03  d E =-.667709E-55  mag=    -1.0000
  in kB       4.05105    -2.76085    -0.90630     4.91829    -1.83492    -0.09732
  largest force 478.7 meV/Å
point 3
DAV:  14    -0.626927737285E+03   -0.31591E-06   -0.43983E-06  5064   0.109E-02
   1 F= -.62692774E+03 E0= -.62692774E+03  d E =-.546546E-12  mag=    -1.0000
  in kB      -2.53461    -2.25517    -1.67791     4.68844    -0.99773    -0.51955
  largest force 350.1 meV/Å
point 4
DAV:  14    -0.626980347736E+03   -0.17946E-06   -0.44982E-06  4720   0.114E-02
   1 F= -.62698035E+03 E0= -.62698035E+03  d E =-.528012-160  mag=    -1.0000
  in kB       1.28202    -3.34919    -0.81326     6.43213    -1.29144    -0.39567
  largest force 135.6 meV/Å
point 5
DAV:  14    -0.626986997286E+03    0.28056E-07   -0.47382E-06  4696   0.121E-02
   1 F= -.62698700E+03 E0= -.62698700E+03  d E =-.259094-145  mag=    -1.0000
  in kB       3.00640    -2.95143    -0.27275     5.45087    -1.40702    -0.44801
  largest force 142.7 meV/Å
point 6
DAV:  12    -0.626998240199E+03   -0.12552E-05   -0.24422E-06  4256   0.904E-03
   1 F= -.62699824E+03 E0= -.62699824E+03  d E =-.473492-162  mag=    -1.0000
  in kB       1.85798    -2.87794    -0.95811     5.53619    -0.92254    -0.41758
  largest force 151.8 meV/Å
point 7
DAV:  14    -0.627005459990E+03   -0.35112E-06   -0.21215E-06  3952   0.886E-03
   1 F= -.62700546E+03 E0= -.62700546E+03  d E =-.123235-161  mag=    -1.0000
  in kB       0.84724    -2.89215    -1.05649     5.32141    -0.96128    -0.37268
  largest force 179.0 meV/Å
point 8
DAV:  14    -0.627013571319E+03    0.78236E-06   -0.31640E-06  4168   0.912E-03
   1 F= -.62701357E+03 E0= -.62701357E+03  d E =-.520827-167  mag=    -1.0000
  in kB       0.90997    -2.72424    -1.13576     5.22562    -0.69742    -0.19667
  largest force 194.9 meV/Å
point 9
DAV:  14    -0.627010113356E+03    0.12036E-05   -0.57407E-06  5448   0.125E-02
   1 F= -.62701011E+03 E0= -.62701011E+03  d E =-.277221-143  mag=    -1.0000
  in kB       1.35261    -1.84921     0.90732     5.02355    -1.93071     0.45706
  largest force 538.3 meV/Å
point 10
DAV:  14    -0.627018800677E+03    0.83746E-06   -0.52718E-06  5352   0.120E-02
   1 F= -.62701880E+03 E0= -.62701880E+03  d E =-.112100-157  mag=    -1.0000
  in kB       2.00201    -2.70017    -0.85321     5.21256    -0.93532    -0.31632
  largest force 71.4 meV/Å
point 11
DAV:  11    -0.627021581556E+03   -0.17421E-05   -0.20090E-06  4128   0.939E-03
   1 F= -.62702158E+03 E0= -.62702158E+03  d E =-.689718-151  mag=    -1.0000
  in kB       1.66208    -2.56958    -0.49094     5.05744    -1.18639    -0.18295
  largest force 56.1 meV/Å
point 12
DAV:  12    -0.627024243672E+03    0.13078E-05   -0.17836E-05  7680   0.171E-02
   1 F= -.62702424E+03 E0= -.62702424E+03  d E =-.649207-139  mag=    -1.0000
  in kB       1.74487    -2.54494    -0.61545     4.95701    -0.97013    -0.24678
  largest force 70.4 meV/Å
point 13
DAV:  12    -0.627026773071E+03   -0.42026E-06   -0.44310E-06  4760   0.123E-02
   1 F= -.62702677E+03 E0= -.62702677E+03  d E =-.166244-139  mag=    -1.0000
  in kB       1.27198    -2.52617    -0.55646     4.89082    -1.03605     0.04085
  largest force 110.2 meV/Å
point 14
DAV:  11    -0.627028694627E+03   -0.14083E-05   -0.57882E-06  5144   0.143E-02
   1 F= -.62702869E+03 E0= -.62702869E+03  d E =-.379070-135  mag=    -1.0000
  in kB       1.32655    -2.35799    -0.35342     4.85220    -1.21711    -0.09081
  largest force 79.0 meV/Å
point 15
DAV:  11    -0.627029029656E+03    0.61897E-06   -0.37145E-06  4696   0.937E-03
   1 F= -.62702903E+03 E0= -.62702903E+03  d E =-.338360-136  mag=    -1.0000
  in kB       1.39685    -2.57152    -0.55347     4.79710    -0.95779    -0.21263
  largest force 53.2 meV/Å
point 16
DAV:  11    -0.627029482565E+03    0.45510E-06   -0.49870E-06  4976   0.118E-02
   1 F= -.62702948E+03 E0= -.62702948E+03  d E =-.105205-135  mag=    -1.0000
  in kB       1.66084    -2.49617    -0.39585     4.71988    -1.11093    -0.29386
  largest force 34.9 meV/Å
point 17
DAV:  11    -0.627030109368E+03    0.66524E-06   -0.30693E-06  4104   0.912E-03
   1 F= -.62703011E+03 E0= -.62703011E+03  d E =-.364822-131  mag=    -1.0000
  in kB       1.32596    -2.37384    -0.56431     4.80309    -1.14715    -0.15858
  largest force 28.2 meV/Å
point 18
DAV:  11    -0.627030428216E+03    0.20464E-06   -0.16543E-06  3944   0.874E-03
   1 F= -.62703043E+03 E0= -.62703043E+03  d E =-.319158-127  mag=    -1.0000
  in kB       1.44907    -2.39819    -0.41377     4.79431    -1.08292    -0.26561
  largest force 51.4 meV/Å
```

The last point's cell, positions and forces are:

```
  volume of cell :      997.31
      direct lattice vectors                 reciprocal lattice vectors
    -1.891507347 -9.872948722  0.089053758    -0.014140663 -0.098190952  0.042879668
   -10.524545582  1.711430519  0.448299728    -0.091449949  0.017667196  0.016271843
    -2.348976681 -3.681321224 -9.204561113    -0.004590796 -0.000089529 -0.107434426

 POSITION                                       TOTAL-FORCE (eV/Angst)
 -----------------------------------------------------------------------------------
     -9.49951      0.26247     -2.46629        -0.000148      0.002306     -0.000530
     -8.86369     -9.29234     -8.42591         0.000181      0.000496     -0.000498
     -9.04169     -7.07289     -2.06671        -0.002687      0.001132     -0.001603
     -8.28080     -9.05593     -4.92144        -0.000715      0.001222      0.002163
    -11.31028    -10.33101     -5.85800         0.000833      0.000609      0.001152
     -3.11370     -9.60605     -0.01846         0.004512     -0.027502      0.043127
     -3.37984     -8.48230     -1.65352        -0.006525      0.026248     -0.040070
     -3.12607     -9.82268     -5.15707        -0.000362      0.000820     -0.000976
     -8.76377     -3.21186     -1.40136        -0.002964     -0.004018      0.000107
    -12.11008     -5.35047     -3.70772         0.003900      0.001276     -0.001957
    -11.34646     -6.67070     -6.96749        -0.000736     -0.000906     -0.001340
    -11.20211     -5.29775      0.42292        -0.001678     -0.001395      0.000268
     -6.47625     -6.76589     -3.07340         0.002404      0.005589     -0.002089
     -4.66625     -6.67799     -3.98801         0.002746     -0.004654      0.001308
     -5.65894     -7.95021     -7.48554         0.002053     -0.001297      0.001507
    -11.92971     -1.76362     -3.82940        -0.002313      0.001663     -0.000196
     -5.89578     -4.51506     -6.70106         0.003691     -0.002063     -0.001379
     -0.94210     -3.15575     -0.68115        -0.002045     -0.000276      0.000950
     -4.02848     -4.39956     -1.65330        -0.001100     -0.000723     -0.001931
     -9.32355     -4.01267     -6.24324        -0.001502     -0.000466      0.000414
     -8.63128     -5.30702     -4.84566        -0.004058      0.001848     -0.001854
     -6.15090     -2.11866      0.03335        -0.000243     -0.000182      0.003521
     -5.98983    -11.37633     -6.15441         0.001141      0.000154     -0.000698
     -6.50734     -8.89637     -0.11255         0.002620      0.001930     -0.000370
     -3.67726     -1.21355     -2.78112        -0.000603     -0.002429     -0.001840
     -6.78202     -2.43948     -3.95940         0.000068      0.000684     -0.000496
     -3.33802     -5.02538     -6.69817        -0.003867     -0.000933     -0.000028
    -10.42930     -2.69931     -8.51266         0.005210     -0.006696      0.000610
    -11.19548     -9.16050     -8.70966        -0.002098     -0.001664      0.002890
     -3.25803     -8.35556     -7.59021         0.002586     -0.002587     -0.001701
    -10.55661     -4.08165     -2.53966         0.002604      0.007969     -0.002169
     -8.66189    -11.23476     -6.21197        -0.000612      0.001390      0.001994
    -11.11796     -8.08424     -4.41450        -0.001167      0.000853      0.003761
     -3.37160     -2.28504     -0.24084         0.003051      0.000385     -0.003374
     -3.90861     -3.43164     -4.28582        -0.000951      0.000834      0.002794
     -6.77395      0.17493     -1.27107        -0.001227      0.000383     -0.001467
 -----------------------------------------------------------------------------------
    total drift:                               -0.001832     -0.003088     -0.000699
```

The levels, in eV, are:

```
on the mesh  k = 0.0000 0.5000 0.5000  spin 1  highest filled 0.4800  lowest empty 1.7693
on the mesh  k = 0.0000 0.5000 0.0000  spin 1  highest filled 0.4466  lowest empty 1.7662
```

The gap is 1.7662 − 0.4800 = 1.2862 eV.

The table follows the longest of each kind of bond that the unstrained crystal has, which are the contacts within 1.2 times an atom's nearest distance and under 1 Å longer than the sum of the covalent radii, or else under 1.1 times that sum, counting only a cation's distances to anions. Together, the steps are:

| strain (%) | stress (GPa) | energy (meV/atom) | volume (Å³/atom) | space group | gap on the mesh (eV) | cell's moment (μB) | largest atom's moment (μB) | longest Bi–Cl (Å) | longest Hg–Cl (Å) |
| --- | --- | --- | --- | --- | --- | --- | --- | --- | --- |
| 0.00 | 0.001 | 0.00 | 27.918 | P1 | 1.019 | 1.00 | 0.33 | 3.055 | 2.821 |
| 5.29 | 0.285 | 1.36 | 27.855 | P1 | 1.022 | 1.00 | 0.33 | 3.128 | 2.838 |
| 10.48 | 0.467 | 4.86 | 27.798 | P1 | 1.117 | 1.00 | 0.32 | 3.216 | 2.859 |
| 15.72 | 0.528 | 8.71 | 27.703 | P1 | 1.286 | 1.00 | 0.32 | 3.297 | 2.863 |

At step 3 the atoms were still moving when the relaxation stopped, with a force of 51 meV/Å, so that row is no relaxed state. In the relaxed steps the other five stresses stay within 0.011 GPa of the unstrained cell's. The first step's rise in stress over its strain is 5.4 GPa, where the elastic tensor, calculated separately, gives 5.6 for a very small one. The work of a step is the mean of stress times volume at its two ends, times its logarithmic strain, summed over the components. Up to step 2 that comes to 4.7 meV per atom, against a rise in energy of 4.9.

The stress was at its highest in the last relaxed step, and the next step did not settle, so that stress, 0.47 GPa at a strain of 10.5%, is only a lower bound on this path's strength.

### All the loads

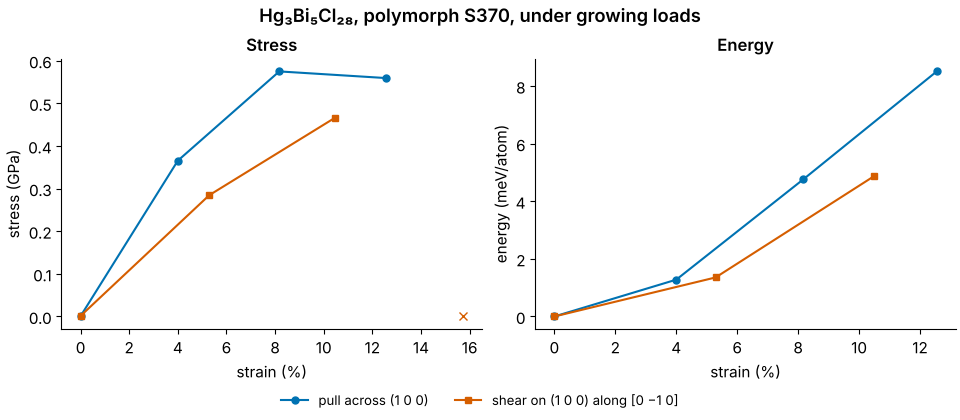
The stress (left) and the energy (right) of polymorph S370 along each load, with the other strains and the atoms relaxed at every step. A curve's peak, which lies near its highest point, is its ideal strength. A curve that ends without a peak gives only a lower bound on its strength. A cross at zero stress marks the strain of a further step, which isn't drawn since its atoms didn't settle.

In the shear on (1 0 0) along [0 −1 0], the atoms were still moving when the last step stopped, with a force of 51 meV/Å. These strengths are for a perfect crystal at 0 K, with its symmetry kept, and along these loads alone. The weakest direction may be another, and vibrations and flaws would lower them all. Their ranges come from the steps' size alone, and leave out the k-mesh and the functional's error.

